# Simulated properties of Rb3Sb5Br28, polymorph S2

The nominal charges in Rb3Sb5Br28 are Rb +1, Sb +5 and Br -1. A structure search gave the polymorphs and their orderings their names. “The learned potential” is the interatomic potential of that search. Our DFT code, like VASP, is a plane-wave DFT code. These logs supplement a report on the compound, whose other calculations supply the inputs that aren't derived here.

S2, an ordered state, as relaxed in r²SCAN+rVV10 with no U, in fractional coordinates:
P1; a 9.177, b 12.791, c 12.816, α 64.7, β 71.6, γ 70.8
Rb 0.490 0.143 0.207
Rb 0.851 0.638 0.971
Rb 0.198 0.947 0.012
Sb 0.705 0.042 0.882
Sb 0.804 0.450 0.740
Sb 0.993 0.039 0.340
Sb 0.327 0.544 0.108
Sb 0.416 0.606 0.468
Br 0.750 0.199 0.679
Br 0.743 0.668 0.708
Br 0.888 0.918 0.274
Br 0.616 0.426 0.048
Br 0.314 0.392 0.318
Br 0.704 0.160 0.388
Br 0.034 0.402 0.839
Br 0.594 0.925 0.815
Br 0.670 0.883 0.094
Br 0.966 0.470 0.537
Br 0.094 0.169 0.395
Br 0.447 0.671 0.160
Br 0.347 0.697 0.897
Br 0.961 0.887 0.548
Br 0.365 0.259 0.609
Br 0.424 0.162 0.937
Br 0.627 0.720 0.397
Br 0.183 0.139 0.704
Br 0.405 0.537 0.687
Br 0.610 0.420 0.443
Br 0.218 0.419 0.050
Br 0.014 0.193 0.126
Br 0.046 0.662 0.167
Br 0.279 0.926 0.281
Br 0.988 0.916 0.836
Br 0.336 0.864 0.611
Br 0.818 0.147 0.963
Br 0.512 0.990 0.511
Rb has 9 or 11 Br at 3.54–3.91 Å; Sb has 3 or 6 Br at 2.51–2.64 Å; Br–Br contacts of 2.32–2.35 Å.
By those neighbours, the Rb polyhedra share corners and edges with one another and form sheets; no two Sb share an anion. All the bonds between cations and anions together form isolated groups and sheets.

A calculation below may use another cell or other axes, or relax the structure again.

## Charges and bonding of Rb3Sb5Br28 in polymorph S2

It is one ordered structure, in space group P1.

Bader's analysis divides space at the surfaces across which the electron density has no gradient, so that each nucleus has a basin. The basins were found in the density of all electrons, rebuilt from the projector-augmented waves, with the weights of Yu and Trinkle in critic2. The smooth valence density was then added up in them, since a grid can't resolve the cusps at the nuclei.

The cell has 36 atoms, and these vectors in Å, which fix the axes x, y and z and all fractional coordinates: a₁ = (9.1771, -0.0298, 0.0250); a₂ = (4.2536, 12.0631, 0.0940); a₃ = (4.0260, 4.3082, 11.3793). The density is that of r²SCAN+rVV10 in VASP at 600 eV, on a 2×2×2 mesh of k-points, and is tabulated on a grid of 144×192×192 points.

```
       N       E                     dE             d eps       ncg     rms          rms(c)
DAV:   1    -0.566425817142E+03   -0.56643E+03   -0.10490E+01  4872   0.308E+01    0.663E+01
DAV:   2    -0.566361597273E+03    0.64220E-01   -0.13721E+00  5208   0.124E+01    0.398E+01
DAV:   3    -0.566314109125E+03    0.47488E-01   -0.45483E-01  5232   0.631E+00    0.520E+00
DAV:   4    -0.566315432412E+03   -0.13233E-02   -0.14048E-01  5320   0.329E+00    0.203E+00
DAV:   5    -0.566317306137E+03   -0.18737E-02   -0.38069E-02  5872   0.812E-01    0.118E+00
DAV:   6    -0.566318221853E+03   -0.91572E-03   -0.80262E-03  5744   0.287E-01    0.105E+00
DAV:   7    -0.566318465796E+03   -0.24394E-03   -0.33198E-03  5792   0.238E-01    0.133E+00
DAV:   8    -0.566318822382E+03   -0.35659E-03   -0.14613E-02  5280   0.362E-01    0.593E+00
DAV:   9    -0.566316428052E+03    0.23943E-02   -0.50546E-03  5312   0.378E-01    0.110E+00
DAV:  10    -0.566316541163E+03   -0.11311E-03   -0.26702E-03  5088   0.163E-01    0.265E-01
DAV:  11    -0.566316631527E+03   -0.90364E-04   -0.54239E-04  4632   0.152E-01    0.489E-01
DAV:  12    -0.566316664559E+03   -0.33033E-04   -0.14077E-04  3240   0.619E-02    0.453E-01
DAV:  13    -0.566316640417E+03    0.24143E-04   -0.94328E-05  2736   0.779E-02    0.609E-02
DAV:  14    -0.566316644007E+03   -0.35900E-05   -0.38138E-05  2232   0.571E-02
   1 F= -.56631664E+03 E0= -.56631664E+03  d E =-.915720E-18
```

This is critic2's table, with the atoms in order of atomic number. Volumes are in bohr³, each of 0.14818 Å³. The last column has the valence electrons in each basin, and the columns cp, ncp and mult, which label the sites, aren't used. Nor are Pop and Lap, the sums of the whole density and its Laplacian, which the cusps spoil.

```
* Integrated atomic properties
# Integrable properties 1 to 4
# Id   cp   ncp   Name  Z   mult     Volume            Pop             Lap          electrons
  1    1    1      Br   35  --   2.45975304E+02  3.43238537E+01 -3.08096021E+00  7.38754352E+00
  2    2    2      Br   35  --   2.66705207E+02  3.67976428E+01  6.17852122E-01  7.46691679E+00
  3    3    3      Br   35  --   2.60718876E+02  3.44516821E+01 -3.99642627E-01  7.46122720E+00
  4    4    4      Br   35  --   2.69871289E+02  3.52767163E+01 -9.72495563E-01  7.49942773E+00
  5    5    5      Br   35  --   2.46667248E+02  3.43119188E+01 -1.82393162E+00  7.40295552E+00
  6    6    6      Br   35  --   2.32509254E+02  3.39603473E+01 -1.20083496E-01  7.37192490E+00
  7    7    7      Br   35  --   2.67010470E+02  4.23696203E+01 -6.39564665E+00  7.47586963E+00
  8    8    8      Br   35  --   2.55852883E+02  3.39214372E+01  4.48415559E+00  7.45621978E+00
  9    9    9      Br   35  --   2.35731410E+02  3.42350297E+01 -4.26636941E-01  7.44958177E+00
  10   10   10     Br   35  --   2.98787803E+02  3.61275805E+01  1.52498193E-02  7.43675687E+00
  11   11   11     Br   35  --   2.79418521E+02  3.41447245E+01  4.74363854E+00  7.42146611E+00
  12   12   12     Br   35  --   2.59701019E+02  3.44394445E+01 -2.99441405E+00  7.50061205E+00
  13   13   13     Br   35  --   2.44754311E+02  4.46130272E+01 -4.87413826E+00  7.40829123E+00
  14   14   14     Br   35  --   2.78989388E+02  3.39939836E+01  9.05933427E-01  7.39905837E+00
  15   15   15     Br   35  --   2.23600522E+02  3.36317894E+01 -5.36265022E+00  6.99855919E+00
  16   16   16     Br   35  --   2.59163162E+02  4.57283469E+01  1.87522399E+01  7.46701168E+00
  17   17   17     Br   35  --   2.55792102E+02  3.41556316E+01 -9.70683804E-01  7.41723912E+00
  18   18   18     Br   35  --   2.38701613E+02  3.42455525E+01  2.98617770E+00  7.06448774E+00
  19   19   19     Br   35  --   2.88815372E+02  3.65742719E+01  2.42508090E+00  7.45730890E+00
  20   20   20     Br   35  --   2.70140897E+02  3.50565095E+01  2.34483889E+00  7.39770588E+00
  21   21   21     Br   35  --   2.73530265E+02  3.40381948E+01 -5.76846702E-01  7.46866161E+00
  22   22   22     Br   35  --   2.47301619E+02  3.91298886E+01  1.34725550E+00  7.43093582E+00
  23   23   23     Br   35  --   2.88611367E+02  3.54060055E+01  8.80459636E-02  7.46639082E+00
  24   24   24     Br   35  --   2.44644672E+02  4.11345359E+01  5.17507329E+00  7.48851788E+00
  25   25   25     Br   35  --   2.46618085E+02  3.42574773E+01 -2.29987465E+00  7.45936767E+00
  26   26   26     Br   35  --   2.32317689E+02  3.43044378E+01 -1.16936989E+00  7.08562710E+00
  27   27   27     Br   35  --   2.34643080E+02  3.59793223E+01 -6.40288646E-01  7.48149951E+00
  28   28   28     Br   35  --   2.23686633E+02  4.07635517E+01 -5.27240391E+00  7.00164472E+00
  29   29   29     Rb   37  --   1.94572858E+02  3.46469902E+01 -1.30079105E+01  8.13196185E+00
  30   30   30     Rb   37  --   2.24604809E+02  3.45566137E+01  3.08333154E+00  8.11567932E+00
  31   31   31     Rb   37  --   1.93885855E+02  3.48882209E+01 -1.41658836E+00  8.13317642E+00
  32   32   32     Sb   51  --   1.02547534E+02  4.75531534E+01  1.76334494E-01  1.31823679E+01
  33   33   33     Sb   51  --   1.78374231E+02  4.88565560E+01  3.11442696E+00  1.36154580E+01
  34   34   34     Sb   51  --   1.02495063E+02  4.76086086E+01 -5.91240288E-01  1.31747819E+01
  35   35   35     Sb   51  --   1.03943813E+02  4.76955056E+01  2.24008832E+00  1.32012408E+01
  36   36   36     Sb   51  --   2.09895752E+02  5.09498551E+01 -1.03916507E-01  1.36225242E+01
------------------------------------------------------------------------------------------------
  Sum                            8.48057998E+03  1.36412803E+03 -7.04855618E-12  2.97999999E+02
```

critic2 took 20.6 s, reading the grids included, with 16 threads (Intel(R) Xeon(R) Processor @ 2.80GHz).

The basins hold 298.000 of the cell's 298 valence electrons, and fill 1256.69 of its 1256.69 Å³. An atom's charge is the valence count that the calculation gives it, less the electrons N in its basin. Its radius is that of a sphere of the basin's volume.

| Site | Atoms | Fractional position | Valence | N | Charge (e) | Volume (Å³) | Radius (Å) |
| --- | --- | --- | --- | --- | --- | --- | --- |
| Rb1 | 1 | 0.490 0.143 0.207 | 9 | 8.132 | +0.868 | 28.83 | 1.90 |
| Rb2 | 1 | 0.851 0.638 0.971 | 9 | 8.116 | +0.884 | 33.28 | 2.00 |
| Rb3 | 1 | 0.198 0.947 0.012 | 9 | 8.133 | +0.867 | 28.73 | 1.90 |
| Sb1 | 1 | 0.705 0.042 0.882 | 15 | 13.182 | +1.818 | 15.20 | 1.54 |
| Sb2 | 1 | 0.804 0.450 0.740 | 15 | 13.616 | +1.384 | 26.43 | 1.85 |
| Sb3 | 1 | 0.993 0.039 0.340 | 15 | 13.175 | +1.825 | 15.19 | 1.54 |
| Sb4 | 1 | 0.327 0.544 0.108 | 15 | 13.201 | +1.799 | 15.40 | 1.54 |
| Sb5 | 1 | 0.416 0.606 0.468 | 15 | 13.623 | +1.377 | 31.10 | 1.95 |
| Br1 | 1 | 0.750 0.199 0.679 | 7 | 7.388 | -0.388 | 36.45 | 2.06 |
| Br2 | 1 | 0.743 0.668 0.708 | 7 | 7.467 | -0.467 | 39.52 | 2.11 |
| Br3 | 1 | 0.888 0.918 0.274 | 7 | 7.461 | -0.461 | 38.63 | 2.10 |
| Br4 | 1 | 0.616 0.426 0.048 | 7 | 7.499 | -0.499 | 39.99 | 2.12 |
| Br5 | 1 | 0.314 0.392 0.318 | 7 | 7.403 | -0.403 | 36.55 | 2.06 |
| Br6 | 1 | 0.704 0.160 0.388 | 7 | 7.372 | -0.372 | 34.45 | 2.02 |
| Br7 | 1 | 0.034 0.402 0.839 | 7 | 7.476 | -0.476 | 39.57 | 2.11 |
| Br8 | 1 | 0.594 0.925 0.815 | 7 | 7.456 | -0.456 | 37.91 | 2.08 |
| Br9 | 1 | 0.670 0.883 0.094 | 7 | 7.450 | -0.450 | 34.93 | 2.03 |
| Br10 | 1 | 0.966 0.470 0.537 | 7 | 7.437 | -0.437 | 44.28 | 2.19 |
| Br11 | 1 | 0.094 0.169 0.395 | 7 | 7.421 | -0.421 | 41.41 | 2.15 |
| Br12 | 1 | 0.447 0.671 0.160 | 7 | 7.501 | -0.501 | 38.48 | 2.09 |
| Br13 | 1 | 0.347 0.697 0.897 | 7 | 7.408 | -0.408 | 36.27 | 2.05 |
| Br14 | 1 | 0.961 0.887 0.548 | 7 | 7.399 | -0.399 | 41.34 | 2.15 |
| Br15 | 1 | 0.365 0.259 0.609 | 7 | 6.999 | +0.001 | 33.13 | 1.99 |
| Br16 | 1 | 0.424 0.162 0.937 | 7 | 7.467 | -0.467 | 38.40 | 2.09 |
| Br17 | 1 | 0.627 0.720 0.397 | 7 | 7.417 | -0.417 | 37.90 | 2.08 |
| Br18 | 1 | 0.183 0.139 0.704 | 7 | 7.064 | -0.064 | 35.37 | 2.04 |
| Br19 | 1 | 0.405 0.537 0.687 | 7 | 7.457 | -0.457 | 42.80 | 2.17 |
| Br20 | 1 | 0.610 0.420 0.443 | 7 | 7.398 | -0.398 | 40.03 | 2.12 |
| Br21 | 1 | 0.218 0.419 0.050 | 7 | 7.469 | -0.469 | 40.53 | 2.13 |
| Br22 | 1 | 0.014 0.193 0.126 | 7 | 7.431 | -0.431 | 36.65 | 2.06 |
| Br23 | 1 | 0.046 0.662 0.167 | 7 | 7.466 | -0.466 | 42.77 | 2.17 |
| Br24 | 1 | 0.279 0.926 0.281 | 7 | 7.489 | -0.489 | 36.25 | 2.05 |
| Br25 | 1 | 0.988 0.916 0.836 | 7 | 7.459 | -0.459 | 36.55 | 2.06 |
| Br26 | 1 | 0.336 0.864 0.611 | 7 | 7.086 | -0.086 | 34.43 | 2.02 |
| Br27 | 1 | 0.818 0.147 0.963 | 7 | 7.481 | -0.481 | 34.77 | 2.02 |
| Br28 | 1 | 0.512 0.990 0.511 | 7 | 7.002 | -0.002 | 33.15 | 1.99 |

For an error bar the charges were found again in r²SCAN with lighter settings: 500 eV, a 2×2×2 mesh, a grid of 108×160×160 points and no rVV10.

```
* Integrated atomic properties
# Integrable properties 1 to 4
# Id   cp   ncp   Name  Z   mult     Volume            Pop             Lap          electrons
  1    1    1      Br   35  --   2.46182946E+02  3.40847391E+01  2.07685446E+00  7.38704486E+00
  2    2    2      Br   35  --   2.67228294E+02  3.48109689E+01  3.23098287E+00  7.46703671E+00
  3    3    3      Br   35  --   2.60715879E+02  3.62525762E+01  1.19591344E+00  7.46060197E+00
  4    4    4      Br   35  --   2.69496544E+02  3.39357836E+01  3.10642247E+00  7.49718902E+00
  5    5    5      Br   35  --   2.47155577E+02  3.55287913E+01  7.85058644E+00  7.40331269E+00
  6    6    6      Br   35  --   2.31991850E+02  3.54096191E+01 -7.65936381E+00  7.36941040E+00
  7    7    7      Br   35  --   2.66297160E+02  3.41596362E+01 -2.44929626E+00  7.47434162E+00
  8    8    8      Br   35  --   2.55859419E+02  3.41227975E+01 -9.27384876E-01  7.45533086E+00
  9    9    9      Br   35  --   2.35892892E+02  3.38696175E+01 -5.05579652E-01  7.45048808E+00
  10   10   10     Br   35  --   2.98543580E+02  3.42370991E+01  3.05897283E+00  7.43582342E+00
  11   11   11     Br   35  --   2.79197793E+02  3.53134270E+01 -2.16251882E+00  7.42028550E+00
  12   12   12     Br   35  --   2.60070248E+02  3.39184011E+01 -2.26479214E+00  7.50036939E+00
  13   13   13     Br   35  --   2.45109157E+02  3.37683091E+01  3.64259930E+00  7.40898188E+00
  14   14   14     Br   35  --   2.78747463E+02  3.42536649E+01 -3.81801486E+00  7.39843398E+00
  15   15   15     Br   35  --   2.23495684E+02  3.33703052E+01  6.95839959E+00  6.99835577E+00
  16   16   16     Br   35  --   2.58760572E+02  3.72356124E+01 -2.17912851E+01  7.46448290E+00
  17   17   17     Br   35  --   2.55680883E+02  3.38517581E+01 -1.35688597E-01  7.41609516E+00
  18   18   18     Br   35  --   2.38541320E+02  3.41177004E+01  1.30369812E+00  7.06432307E+00
  19   19   19     Br   35  --   2.89204875E+02  3.52158782E+01 -6.09347190E+00  7.45702921E+00
  20   20   20     Br   35  --   2.70523555E+02  4.04149173E+01 -5.92498410E-01  7.39739049E+00
  21   21   21     Br   35  --   2.73807726E+02  3.40723814E+01  8.56073139E-01  7.46785961E+00
  22   22   22     Br   35  --   2.47321657E+02  3.39293083E+01 -1.91738393E+00  7.43180525E+00
  23   23   23     Br   35  --   2.88116983E+02  3.47407601E+01 -4.62557155E-01  7.46385620E+00
  24   24   24     Br   35  --   2.44132446E+02  4.25014018E+01 -5.07007756E+00  7.48599185E+00
  25   25   25     Br   35  --   2.46010339E+02  3.38916256E+01  4.02795622E+00  7.45692795E+00
  26   26   26     Br   35  --   2.32406521E+02  3.45850335E+01  6.37993002E+00  7.08561112E+00
  27   27   27     Br   35  --   2.34684406E+02  3.42888707E+01  1.97623590E+00  7.48102029E+00
  28   28   28     Br   35  --   2.23609230E+02  3.35208573E+01 -2.91669264E+00  7.00192490E+00
  29   29   29     Rb   37  --   1.94774245E+02  5.83759946E+01  1.35041449E+01  8.13001518E+00
  30   30   30     Rb   37  --   2.24690618E+02  3.65406543E+01 -2.83964221E+00  8.11352534E+00
  31   31   31     Rb   37  --   1.94023389E+02  3.45021656E+01  1.92497694E+00  8.13107624E+00
  32   32   32     Sb   51  --   1.02733807E+02  5.07201843E+01 -1.77376833E-01  1.31893504E+01
  33   33   33     Sb   51  --   1.78582010E+02  4.86014982E+01  1.74499000E+00  1.36188414E+01
  34   34   34     Sb   51  --   1.02687698E+02  4.71071821E+01 -1.57815087E+00  1.31821050E+01
  35   35   35     Sb   51  --   1.04153533E+02  4.76083923E+01 -2.10594009E+00  1.32083145E+01
  36   36   36     Sb   51  --   2.10149678E+02  5.18021870E+01  2.62897913E+00  1.36254461E+01
------------------------------------------------------------------------------------------------
  Sum                            8.48057998E+03  1.35466010E+03  1.98818739E-12  2.97999998E+02
```

critic2 took 9.7 s, reading the grids included, with 16 threads (Intel(R) Xeon(R) Processor @ 2.80GHz).

Then they were found with those settings in the hybrid HSE06.

```
       N       E                     dE             d eps       ncg     rms          rms(c)
DAV:   1    -0.123134928644E+03   -0.12313E+03   -0.52806E+00  4016   0.126E+01    0.356E+00
DAV:   2    -0.123216836436E+03   -0.81908E-01   -0.60291E-01  4616   0.568E+00    0.932E+00
DAV:   3    -0.123221500699E+03   -0.46643E-02   -0.53097E-02  4208   0.115E+00    0.667E+00
DAV:   4    -0.123220935586E+03    0.56511E-03   -0.82942E-03  2496   0.519E-01    0.558E+00
DAV:   5    -0.123220841524E+03    0.94062E-04   -0.73924E-03  2672   0.426E-01    0.413E+00
DAV:   6    -0.123220854703E+03   -0.13179E-04   -0.12485E-03  1584   0.536E-01    0.313E+00
DAV:   7    -0.123220922999E+03   -0.68297E-04   -0.16441E-03  1600   0.442E-01    0.234E+00
DAV:   8    -0.123221019803E+03   -0.96804E-04   -0.10836E-03  1536   0.558E-01    0.176E+00
DAV:   9    -0.123221115122E+03   -0.95319E-04   -0.95219E-04  1472   0.452E-01    0.131E+00
DAV:  10    -0.123221209288E+03   -0.94166E-04   -0.79823E-04  1472   0.557E-01    0.986E-01
DAV:  11    -0.123221306044E+03   -0.96757E-04   -0.85001E-04  1472   0.416E-01    0.723E-01
DAV:  12    -0.123221384353E+03   -0.78309E-04   -0.63029E-04  1472   0.508E-01    0.545E-01
DAV:  13    -0.123221455177E+03   -0.70824E-04   -0.60376E-04  1472   0.360E-01    0.389E-01
DAV:  14    -0.123221507508E+03   -0.52331E-04   -0.44359E-04  1448   0.425E-01
   1 F= -.12322151E+03 E0= -.12322151E+03  d E =-.120235E-18
```

```
* Integrated atomic properties
# Integrable properties 1 to 4
# Id   cp   ncp   Name  Z   mult     Volume            Pop             Lap          electrons
  1    1    1      Br   35  --   2.46050642E+02  3.40825137E+01  2.41196633E+00  7.38588632E+00
  2    2    2      Br   35  --   2.67425380E+02  3.48213778E+01  2.98857174E+00  7.47689163E+00
  3    3    3      Br   35  --   2.60748193E+02  3.62558847E+01  1.10714218E+00  7.46330032E+00
  4    4    4      Br   35  --   2.69337391E+02  3.39363412E+01  3.43212531E+00  7.49822727E+00
  5    5    5      Br   35  --   2.46811890E+02  3.55272467E+01  8.04225636E+00  7.40211580E+00
  6    6    6      Br   35  --   2.32581037E+02  3.54307890E+01 -7.82782370E+00  7.39032514E+00
  7    7    7      Br   35  --   2.66675016E+02  3.41736424E+01 -2.49152665E+00  7.48812983E+00
  8    8    8      Br   35  --   2.55867416E+02  3.41233186E+01 -7.70498675E-01  7.45626455E+00
  9    9    9      Br   35  --   2.35961221E+02  3.38765339E+01 -3.91982057E-01  7.45702945E+00
  10   10   10     Br   35  --   2.99163046E+02  3.42476538E+01  3.12408416E+00  7.44624740E+00
  11   11   11     Br   35  --   2.79217870E+02  3.53151229E+01 -2.11877972E+00  7.42175089E+00
  12   12   12     Br   35  --   2.59856009E+02  3.39209738E+01 -1.95795066E+00  7.50324133E+00
  13   13   13     Br   35  --   2.44905325E+02  3.37691721E+01  3.70011321E+00  7.40990439E+00
  14   14   14     Br   35  --   2.78779714E+02  3.42536129E+01 -3.76502827E+00  7.39881411E+00
  15   15   15     Br   35  --   2.23328003E+02  3.33679593E+01  6.81034272E+00  6.99608105E+00
  16   16   16     Br   35  --   2.58712135E+02  3.72365382E+01 -1.99842448E+01  7.46575095E+00
  17   17   17     Br   35  --   2.56142738E+02  3.38668657E+01 -3.51070170E-01  7.43078989E+00
  18   18   18     Br   35  --   2.38386231E+02  3.41150186E+01  1.24206098E+00  7.06221524E+00
  19   19   19     Br   35  --   2.90092299E+02  3.52297019E+01 -6.10079715E+00  7.47009109E+00
  20   20   20     Br   35  --   2.71700576E+02  4.04354876E+01 -6.18616466E-01  7.41711558E+00
  21   21   21     Br   35  --   2.73457945E+02  3.40709791E+01  6.96646634E-01  7.46741359E+00
  22   22   22     Br   35  --   2.47495627E+02  3.39393267E+01 -1.75711272E+00  7.44137634E+00
  23   23   23     Br   35  --   2.87865752E+02  3.47386239E+01 -5.00475847E-01  7.46255882E+00
  24   24   24     Br   35  --   2.44061153E+02  4.25056830E+01 -5.58235088E+00  7.48939749E+00
  25   25   25     Br   35  --   2.46130617E+02  3.38991186E+01  4.01557786E+00  7.46442521E+00
  26   26   26     Br   35  --   2.32503100E+02  3.45943119E+01  6.85978527E+00  7.09418100E+00
  27   27   27     Br   35  --   2.34714724E+02  3.42932609E+01  2.13436576E+00  7.48538766E+00
  28   28   28     Br   35  --   2.23221649E+02  3.35120367E+01 -2.77647076E+00  6.99354088E+00
  29   29   29     Rb   37  --   1.95020178E+02  5.83765968E+01  1.11793378E+01  8.13017833E+00
  30   30   30     Rb   37  --   2.25426019E+02  3.65413287E+01 -2.78878902E+00  8.11464628E+00
  31   31   31     Rb   37  --   1.94240691E+02  3.45022863E+01  2.18270289E+00  8.13142068E+00
  32   32   32     Sb   51  --   1.02269353E+02  5.06954319E+01 -3.67901776E-01  1.31642801E+01
  33   33   33     Sb   51  --   1.77411413E+02  4.85702102E+01  1.28961520E+00  1.35877301E+01
  34   34   34     Sb   51  --   1.02208106E+02  4.70819751E+01 -1.66196823E+00  1.31566025E+01
  35   35   35     Sb   51  --   1.03646082E+02  4.75798536E+01 -1.87414646E+00  1.31799373E+01
  36   36   36     Sb   51  --   2.09165432E+02  5.17741661E+01  2.47083970E+00  1.35967499E+01
------------------------------------------------------------------------------------------------
  Sum                            8.48057998E+03  1.35466094E+03 -1.42534873E-11  2.97999998E+02
```

The error bar is the root of the sum of the squares of the two changes in each element's mean. It covers the settings and the choice between these two functionals, and not the choice of how to divide space. The runs have the same k-points, so it doesn't cover those either.

| Element | First run (e) | Lighter settings (e) | HSE06 (e) | ± |
| --- | --- | --- | --- | --- |
| Rb | +0.873 | +0.875 | +0.875 | 0.002 |
| Sb | +1.641 | +1.635 | +1.663 | 0.028 |
| Br | -0.387 | -0.386 | -0.391 | 0.005 |

Hirshfeld's rule divides space otherwise. It shares the density at each point among the atoms in proportion to their free, neutral densities, and usually gives smaller charges. Here it was applied to the smooth valence density of the first run.

```
* Integrated atomic properties
# Integrable properties 1 to 4
# Id   cp   ncp   Name  Z   mult     Volume            Pop             Lap          electrons
  1    1    1      Br   35  --   2.26787737E+02  3.40403040E+01 -4.71520595E-01  7.11006491E+00
  2    2    2      Br   35  --   2.34434513E+02  3.64538801E+01 -5.87750038E-01  7.13026350E+00
  3    3    3      Br   35  --   2.27772305E+02  3.41061024E+01 -6.37874008E-01  7.12323509E+00
  4    4    4      Br   35  --   2.26573412E+02  3.49002972E+01 -7.45944131E-01  7.13075339E+00
  5    5    5      Br   35  --   2.21811729E+02  3.40055815E+01 -5.44290108E-01  7.10343818E+00
  6    6    6      Br   35  --   2.11685451E+02  3.36546159E+01 -5.46142318E-01  7.07244961E+00
  7    7    7      Br   35  --   2.32441565E+02  4.20200386E+01 -6.29375776E-01  7.13298080E+00
  8    8    8      Br   35  --   2.24534439E+02  3.35661295E+01 -6.49489007E-01  7.10870447E+00
  9    9    9      Br   35  --   2.05600749E+02  3.38804494E+01 -6.87062449E-01  7.10279820E+00
  10   10   10     Br   35  --   2.69412772E+02  3.58228741E+01 -4.76904599E-01  7.13797032E+00
  11   11   11     Br   35  --   2.50319995E+02  3.38339107E+01 -5.35653345E-01  7.11746379E+00
  12   12   12     Br   35  --   2.18279950E+02  3.40567242E+01 -7.50043108E-01  7.12577650E+00
  13   13   13     Br   35  --   2.15159683E+02  4.42953848E+01 -6.10425871E-01  7.09784302E+00
  14   14   14     Br   35  --   2.49914660E+02  3.37099329E+01 -4.74543534E-01  7.12095754E+00
  15   15   15     Br   35  --   2.19613986E+02  3.36281990E+01 -4.04335060E-02  6.99536421E+00
  16   16   16     Br   35  --   2.26811479E+02  4.53698034E+01 -6.98085155E-01  7.11664218E+00
  17   17   17     Br   35  --   2.31881919E+02  3.38386483E+01 -5.07459191E-01  7.10644170E+00
  18   18   18     Br   35  --   2.27263177E+02  3.41838173E+01 -1.59249233E-01  7.00438314E+00
  19   19   19     Br   35  --   2.51157411E+02  3.62388636E+01 -5.74293314E-01  7.12785773E+00
  20   20   20     Br   35  --   2.40258144E+02  3.47469509E+01 -4.98901703E-01  7.09383552E+00
  21   21   21     Br   35  --   2.31164144E+02  3.36783790E+01 -6.67217582E-01  7.11665420E+00
  22   22   22     Br   35  --   2.15284722E+02  3.87993789E+01 -6.34473359E-01  7.10748461E+00
  23   23   23     Br   35  --   2.46080407E+02  3.50523290E+01 -6.63729531E-01  7.12034509E+00
  24   24   24     Br   35  --   2.11570808E+02  4.07598914E+01 -7.38856096E-01  7.12231760E+00
  25   25   25     Br   35  --   2.14168526E+02  3.39034449E+01 -6.69013876E-01  7.11317372E+00
  26   26   26     Br   35  --   2.25935825E+02  3.42413419E+01 -1.26697731E-01  7.02307915E+00
  27   27   27     Br   35  --   2.03994492E+02  3.56081319E+01 -7.19143624E-01  7.11864859E+00
  28   28   28     Br   35  --   2.15436549E+02  4.07521157E+01 -1.08566715E-01  6.99197989E+00
  29   29   29     Rb   37  --   3.04027678E+02  3.53762493E+01  1.85755050E+00  8.84255049E+00
  30   30   30     Rb   37  --   3.92735788E+02  3.52401407E+01  1.73076541E+00  8.78391954E+00
  31   31   31     Rb   37  --   3.01368741E+02  3.56172721E+01  1.84855533E+00  8.84364759E+00
  32   32   32     Sb   51  --   1.78953019E+02  4.89391203E+01  2.15097383E+00  1.45391968E+01
  33   33   33     Sb   51  --   2.60812992E+02  4.98356513E+01  1.66359825E+00  1.45769312E+01
  34   34   34     Sb   51  --   1.84436102E+02  4.90028570E+01  2.18275395E+00  1.45394730E+01
  35   35   35     Sb   51  --   1.85858089E+02  4.90628492E+01  2.13492819E+00  1.45400927E+01
  36   36   36     Sb   51  --   2.97037018E+02  5.19063673E+01  1.58401405E+00  1.45612814E+01
------------------------------------------------------------------------------------------------
  Sum                            8.48057998E+03  1.36412803E+03 -1.20235288E-09  2.97999999E+02
```

critic2 took 41.9 s, reading the grids included, with 16 threads (Intel(R) Xeon(R) Processor @ 2.80GHz).

| Element | Valence | Mean N | Hirshfeld charge (e) | Bader charge (e) |
| --- | --- | --- | --- | --- |
| Rb | 9 | 8.823 | +0.177 | +0.873 |
| Sb | 15 | 14.551 | +0.449 | +1.641 |
| Br | 7 | 7.099 | -0.099 | -0.387 |

The nominal charges are oxidation states that were assumed with the composition, and not calculated, so they need not be this structure's. Against them the mean Bader charges are Rb +0.87 for +1 (87%), Sb +1.64 for +5 (33%) and Br -0.39 for -1 (39%).

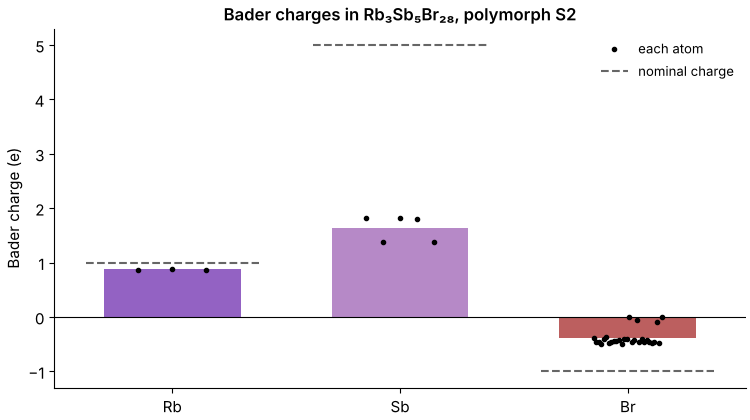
The Bader charge of each atom (dots) and each element's mean (bars), with the assumed nominal charges (dashed).

Neighbours are pairs with no third atom in the sphere that they span, and within 1.2 times either atom's nearest distance, with each distance scaled by the two covalent radii. A contact with under a fifth of the density of the densest one between the same elements is left out, as is one whose line dips twice. Along each pair's straight line the density of all electrons was interpolated, and its least value found. That lies close to the bond critical point of an unbent bond. It is low where closed shells touch, and higher where electrons are shared. Its place divides the distance into two radii.

| Pair | Distance (Å) | In the cell | Least density (e/Å³) | First radius (Å) | Second radius (Å) |
| --- | --- | --- | --- | --- | --- |
| Br15–Br18 | 2.325 | 1 | 0.712 | 1.16 | 1.16 |
| Br26–Br28 | 2.347 | 1 | 0.680 | 1.20 | 1.15 |
| Br28–Br6 | 2.859 | 1 | 0.236 | 1.37 | 1.49 |
| Sb2–Br10 | 2.511 | 1 | 0.548 | 1.18 | 1.33 |
| Sb5–Br17 | 2.515 | 1 | 0.546 | 1.18 | 1.33 |
| Sb1–Br1 | 2.523 | 1 | 0.552 | 1.19 | 1.34 |
| Sb3–Br14 | 2.530 | 1 | 0.544 | 1.19 | 1.34 |
| Sb5–Br20 | 2.533 | 1 | 0.529 | 1.19 | 1.34 |
| Sb2–Br2 | 2.536 | 1 | 0.524 | 1.19 | 1.34 |
| Sb5–Br19 | 2.541 | 1 | 0.519 | 1.19 | 1.35 |
| Sb4–Br5 | 2.553 | 1 | 0.525 | 1.20 | 1.35 |
| Sb3–Br11 | 2.556 | 1 | 0.521 | 1.20 | 1.35 |
| Sb4–Br13 | 2.564 | 1 | 0.517 | 1.21 | 1.36 |
| Sb2–Br7 | 2.566 | 1 | 0.497 | 1.21 | 1.36 |
| Sb4–Br21 | 2.576 | 1 | 0.501 | 1.21 | 1.37 |
| Sb1–Br8 | 2.578 | 1 | 0.500 | 1.21 | 1.37 |
| Sb4–Br23 | 2.585 | 1 | 0.494 | 1.21 | 1.37 |
| Sb1–Br16 | 2.587 | 1 | 0.492 | 1.22 | 1.37 |
| Sb3–Br3 | 2.587 | 1 | 0.493 | 1.22 | 1.37 |
| Sb3–Br24 | 2.593 | 1 | 0.486 | 1.22 | 1.37 |
| Sb3–Br22 | 2.596 | 1 | 0.487 | 1.22 | 1.38 |
| Sb1–Br27 | 2.600 | 1 | 0.482 | 1.22 | 1.38 |
| Sb1–Br9 | 2.603 | 1 | 0.481 | 1.22 | 1.38 |
| Sb1–Br25 | 2.603 | 1 | 0.479 | 1.22 | 1.38 |
| Sb3–Br6 | 2.624 | 1 | 0.460 | 1.23 | 1.39 |
| Sb4–Br12 | 2.630 | 1 | 0.455 | 1.24 | 1.39 |
| Sb4–Br4 | 2.636 | 1 | 0.451 | 1.24 | 1.40 |
| Rb1–Br24 | 3.538 | 1 | 0.057 | 1.66 | 1.88 |
| Rb1–Br28 | 3.573 | 1 | 0.053 | 1.68 | 1.89 |
| Rb1–Br6 | 3.584 | 1 | 0.052 | 1.68 | 1.90 |
| Rb1–Br27 | 3.587 | 1 | 0.052 | 1.69 | 1.90 |
| Rb1–Br16 | 3.591 | 1 | 0.053 | 1.69 | 1.90 |
| Rb3–Br12 | 3.597 | 1 | 0.051 | 1.69 | 1.91 |
| Rb3–Br25 | 3.607 | 1 | 0.050 | 1.70 | 1.91 |
| Rb3–Br16 | 3.612 | 1 | 0.050 | 1.70 | 1.91 |
| Rb3–Br3 | 3.623 | 1 | 0.050 | 1.70 | 1.92 |
| Rb2–Br4 | 3.629 | 1 | 0.048 | 1.71 | 1.92 |
| Rb3–Br24 | 3.634 | 1 | 0.048 | 1.71 | 1.93 |
| Rb2–Br2 | 3.637 | 1 | 0.048 | 1.71 | 1.93 |
| Rb3–Br27 | 3.644 | 1 | 0.046 | 1.71 | 1.93 |
| Rb3–Br18 | 3.665 | 1 | 0.044 | 1.72 | 1.94 |
| Rb2–Br23 | 3.670 | 1 | 0.045 | 1.72 | 1.95 |
| Rb1–Br11 | 3.672 | 1 | 0.044 | 1.73 | 1.95 |
| Rb2–Br25 | 3.675 | 1 | 0.044 | 1.73 | 1.95 |
| Rb1–Br4 | 3.681 | 1 | 0.043 | 1.73 | 1.95 |
| Rb2–Br21 | 3.707 | 1 | 0.041 | 1.74 | 1.96 |
| Rb3–Br8 | 3.707 | 1 | 0.041 | 1.74 | 1.96 |
| Rb3–Br22 | 3.715 | 1 | 0.041 | 1.75 | 1.97 |
| Rb1–Br5 | 3.720 | 1 | 0.041 | 1.75 | 1.97 |
| Rb2–Br12 | 3.736 | 1 | 0.039 | 1.76 | 1.98 |
| Rb1–Br21 | 3.742 | 1 | 0.038 | 1.76 | 1.98 |
| Rb2–Br8 | 3.744 | 1 | 0.039 | 1.76 | 1.98 |
| Rb2–Br7 | 3.748 | 1 | 0.038 | 1.76 | 1.99 |
| Rb3–Br13 | 3.755 | 1 | 0.038 | 1.76 | 1.99 |
| Rb2–Br9 | 3.777 | 1 | 0.036 | 1.78 | 2.00 |
| Rb3–Br23 | 3.824 | 1 | 0.033 | 1.80 | 2.03 |
| Rb1–Br9 | 3.856 | 1 | 0.031 | 1.81 | 2.04 |
| Rb1–Br3 | 3.910 | 1 | 0.028 | 1.84 | 2.07 |

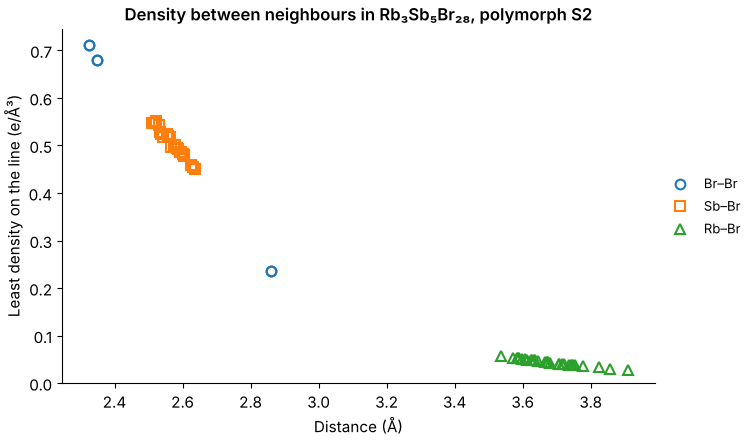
The least electron density on the straight line between each pair of neighbours, against their distance.

This is the density in e/Å³ along the densest contact of each pair of elements, against the share of the way from the first atom to the second.

| Share | Br–Br, 2.32 Å | Sb–Br, 2.52 Å | Rb–Br, 3.54 Å |
| --- | --- | --- | --- |
| 0.15 | 28.8 | 26.4 | 3.99 |
| 0.20 | 7.25 | 12.1 | 1.97 |
| 0.25 | 2.5 | 4.55 | 1.01 |
| 0.30 | 1.41 | 1.83 | 0.466 |
| 0.35 | 1.04 | 0.934 | 0.207 |
| 0.40 | 0.851 | 0.641 | 0.0982 |
| 0.45 | 0.745 | 0.558 | 0.0607 |
| 0.50 | 0.712 | 0.563 | 0.0612 |
| 0.55 | 0.752 | 0.63 | 0.0906 |
| 0.60 | 0.863 | 0.766 | 0.158 |
| 0.65 | 1.06 | 0.977 | 0.287 |
| 0.70 | 1.43 | 1.3 | 0.523 |
| 0.75 | 2.51 | 1.99 | 0.922 |
| 0.80 | 7.25 | 4.84 | 1.58 |
| 0.85 | 28.8 | 20.1 | 3.96 |

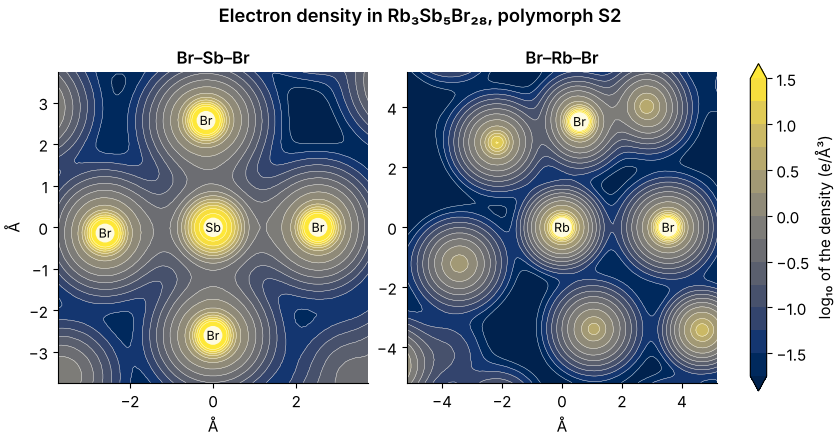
The density of all electrons in planes through Br–Sb–Br and Br–Rb–Br, with contours a quarter of a decade apart. Atoms within 0.35 Å of a plane are labelled.

The electron localisation function, ELF, is near 1 where electrons pair, 0.5 in a uniform gas, and near 0 between closed shells. It was found from the smooth valence orbitals on a grid of 56×80×80 points, so it is only qualitative near a nucleus, and means nothing inside the cores. These are its values along the same lines.

| Share | Br–Br | Sb–Br | Rb–Br |
| --- | --- | --- | --- |
| 0.25 | 0.60 | 0.19 | 0.88 |
| 0.30 | 0.66 | 0.32 | 0.80 |
| 0.35 | 0.70 | 0.40 | 0.53 |
| 0.40 | 0.71 | 0.43 | 0.14 |
| 0.45 | 0.70 | 0.51 | 0.03 |
| 0.50 | 0.70 | 0.64 | 0.05 |
| 0.55 | 0.71 | 0.74 | 0.30 |
| 0.60 | 0.72 | 0.78 | 0.71 |
| 0.65 | 0.71 | 0.79 | 0.85 |
| 0.70 | 0.68 | 0.78 | 0.90 |
| 0.75 | 0.62 | 0.73 | 0.91 |

| Pair | Mean ELF where the density is least |
| --- | --- |
| Br–Br | 0.53 |
| Sb–Br | 0.54 |
| Rb–Br | 0.02 |

Its maxima above 0.6 that lie over 0.45 Å from every nucleus mark bonding pairs, lone pairs, or the closed outer shell of an anion or a cation. One this close to a heavy atom can lie inside its core. In a void with almost no density the function is unreliable. Those over 0.5 Å beyond the nearest atom's covalent radius aren't listed. This is the highest beside each site.

| Nearest site | ELF | Fractional position | Distance (Å) | Next nearest | Its distance (Å) |
| --- | --- | --- | --- | --- | --- |
| Br28 | 0.94 | 0.500 0.012 0.562 | 0.79 | Br26 | 2.56 |
| Br15 | 0.93 | 0.446 0.200 0.612 | 0.86 | Br18 | 2.55 |
| Br18 | 0.93 | 0.196 0.112 0.650 | 0.86 | Br15 | 2.59 |
| Br26 | 0.93 | 0.250 0.912 0.612 | 0.83 | Br28 | 2.64 |
| Br6 | 0.92 | 0.714 0.162 0.450 | 0.85 | Sb3 | 2.82 |
| Br11 | 0.92 | 0.107 0.125 0.462 | 0.83 | Sb3 | 2.83 |
| Br13 | 0.92 | 0.429 0.662 0.862 | 0.83 | Sb4 | 2.84 |
| Br14 | 0.92 | 0.964 0.925 0.588 | 0.85 | Sb3 | 2.83 |
| Br5 | 0.92 | 0.214 0.400 0.338 | 0.85 | Sb4 | 2.80 |
| Br3 | 0.92 | 0.911 0.850 0.325 | 0.84 | Sb3 | 2.86 |
| Br1 | 0.92 | 0.839 0.162 0.650 | 0.85 | Sb1 | 2.78 |
| Br23 | 0.92 | 0.018 0.625 0.238 | 0.82 | Sb4 | 2.91 |
| Br16 | 0.92 | 0.411 0.225 0.875 | 0.86 | Sb1 | 2.93 |
| Br25 | 0.92 | 0.000 0.938 0.762 | 0.84 | Sb1 | 2.87 |
| Br8 | 0.92 | 0.607 0.962 0.738 | 0.89 | Sb1 | 2.92 |
| Br20 | 0.92 | 0.607 0.425 0.375 | 0.85 | Sb5 | 2.86 |
| Br21 | 0.91 | 0.286 0.412 0.988 | 0.86 | Sb4 | 2.89 |
| Br17 | 0.91 | 0.571 0.788 0.400 | 0.86 | Sb5 | 2.81 |
| Br22 | 0.91 | 0.946 0.250 0.138 | 0.82 | Sb3 | 2.86 |
| Br27 | 0.91 | 0.750 0.150 0.025 | 0.85 | Rb1 | 2.76 |
| Br24 | 0.91 | 0.286 0.862 0.338 | 0.83 | Sb3 | 2.89 |
| Br12 | 0.91 | 0.393 0.738 0.125 | 0.84 | Rb3 | 2.76 |
| Br10 | 0.91 | 0.000 0.400 0.538 | 0.84 | Sb2 | 2.84 |
| Br2 | 0.91 | 0.679 0.700 0.662 | 0.84 | Sb2 | 2.85 |
| Br19 | 0.91 | 0.375 0.475 0.712 | 0.82 | Sb5 | 2.82 |
| Br9 | 0.91 | 0.750 0.875 0.112 | 0.80 | Sb1 | 2.87 |
| Br4 | 0.91 | 0.661 0.438 0.088 | 0.82 | Sb4 | 2.89 |
| Br7 | 0.91 | 0.089 0.338 0.838 | 0.82 | Sb2 | 2.92 |
| Sb5 | 0.90 | 0.250 0.650 0.438 | 1.55 | Br24 | 3.28 |
| Rb2 | 0.90 | 0.929 0.650 0.925 | 0.78 | Br25 | 3.27 |
| Rb3 | 0.90 | 0.161 0.012 0.988 | 0.76 | Br27 | 3.09 |
| Rb1 | 0.90 | 0.411 0.162 0.188 | 0.77 | Br16 | 3.17 |
| Sb2 | 0.85 | 0.679 0.388 0.800 | 1.44 | Br19 | 2.97 |

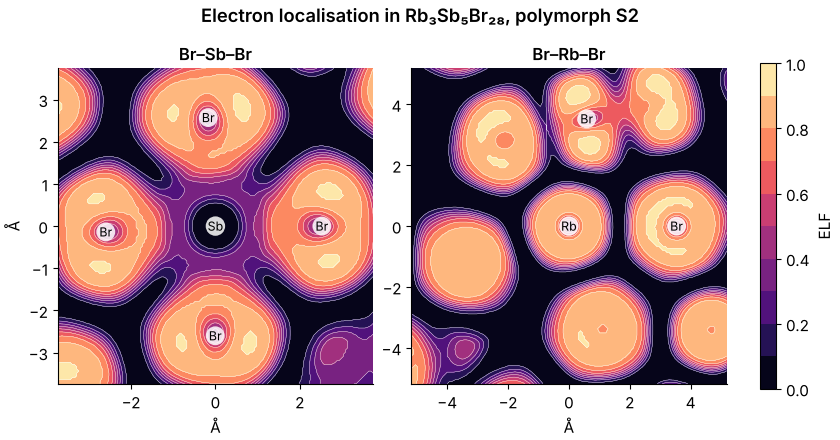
The electron localisation function of the valence electrons in planes through Br–Sb–Br and Br–Rb–Br. Atoms within 0.35 Å of a plane are labelled, and values inside their cores mean nothing. Any specks or ragged edges where the density is low are numerical noise.

VASP averages an electron's electrostatic energy in the smooth density over a small sphere round each nucleus. Between atoms of one element, a lower energy tends to bind the core electrons more tightly. It isn't a core level, which also feels exchange and correlation, and the true shape of the atom's own shells inside its sphere. So calculated core levels can split by more or less. These are VASP's values in eV, with the atoms in order of atomic number.

```
 average (electrostatic) potential at core
       1 -69.4410       2 -69.3128       3 -69.3750       4 -69.5496       5 -69.5761
       6 -69.7385       7 -69.3894       8 -69.5220       9 -69.6024      10 -69.2468
      11 -69.3338      12 -69.6254      13 -69.6016      14 -69.2987      15 -70.0559
      16 -69.5147      17 -69.4793      18 -69.9936      19 -69.4623      20 -69.6139
      21 -69.5503      22 -69.4573      23 -69.4885      24 -69.5508      25 -69.5960
      26 -69.7329      27 -69.5748      28 -70.1123      29 -59.8884      30 -60.1733
      31 -59.8727      32 -93.4666      33 -92.4336      34 -93.3869      35 -93.4809
      36 -92.5967
```

| Site | Energy at the core (eV) | Below the element's mean (eV) | Madelung potential of the Bader charges (V) | Of the nominal charges (V) |
| --- | --- | --- | --- | --- |
| Rb1 | -59.888 | -0.09 | -4.95 | -8.33 |
| Rb2 | -60.173 | +0.20 | -5.26 | -5.94 |
| Rb3 | -59.873 | -0.11 | -4.80 | -7.70 |
| Sb1 | -93.467 | +0.39 | -11.85 | -32.53 |
| Sb2 | -92.434 | -0.64 | -9.55 | -27.13 |
| Sb3 | -93.387 | +0.31 | -12.31 | -34.05 |
| Sb4 | -93.481 | +0.41 | -11.84 | -29.99 |
| Sb5 | -92.597 | -0.48 | -9.39 | -27.41 |
| Br1 | -69.441 | -0.12 | +3.74 | +10.09 |
| Br2 | -69.313 | -0.25 | +3.29 | +10.91 |
| Br3 | -69.375 | -0.19 | +4.41 | +9.70 |
| Br4 | -69.550 | -0.01 | +5.46 | +14.61 |
| Br5 | -69.576 | +0.01 | +3.72 | +9.54 |
| Br6 | -69.739 | +0.17 | +3.18 | +4.71 |
| Br7 | -69.389 | -0.17 | +3.29 | +11.08 |
| Br8 | -69.522 | -0.04 | +4.46 | +7.10 |
| Br9 | -69.602 | +0.04 | +4.53 | +10.59 |
| Br10 | -69.247 | -0.32 | +2.87 | +12.00 |
| Br11 | -69.334 | -0.23 | +3.68 | +6.52 |
| Br12 | -69.625 | +0.06 | +5.66 | +15.14 |
| Br13 | -69.602 | +0.04 | +3.99 | +9.85 |
| Br14 | -69.299 | -0.27 | +3.48 | +8.32 |
| Br15 | -70.056 | +0.49 | -1.71 | -2.58 |
| Br16 | -69.515 | -0.05 | +4.93 | +10.61 |
| Br17 | -69.479 | -0.08 | +2.56 | +10.73 |
| Br18 | -69.994 | +0.43 | -0.62 | -3.20 |
| Br19 | -69.462 | -0.10 | +3.71 | +14.53 |
| Br20 | -69.614 | +0.05 | +2.52 | +10.12 |
| Br21 | -69.550 | -0.01 | +4.46 | +11.48 |
| Br22 | -69.457 | -0.11 | +3.92 | +9.41 |
| Br23 | -69.489 | -0.08 | +4.52 | +11.80 |
| Br24 | -69.551 | -0.01 | +5.63 | +12.88 |
| Br25 | -69.596 | +0.03 | +4.63 | +7.60 |
| Br26 | -69.733 | +0.17 | -1.09 | -2.90 |
| Br27 | -69.575 | +0.01 | +5.63 | +13.38 |
| Br28 | -70.112 | +0.55 | -1.50 | -5.32 |

The Madelung potentials are Ewald sums over point charges at the other nuclei. A higher one binds electrons more tightly, but it leaves out the atom's own charge and the shapes of its neighbours, so it need not follow small shifts. Their energy, E = ½ Σ qV, is -2.07 eV per atom with the Bader charges and -14.11 with the nominal ones.

## Thermal expansion and heat capacity of polymorph S2

The phonons here are calculated in the learned interatomic potential that was used for the structure search.

A harmonic crystal doesn't expand. A real one does because its frequencies change with strain, so that straining it can lower the phonons' free energy at the cost of some elastic energy. Two routes are taken. The first expands to first order about the static structure, which gives every direction. The second finds the least of the free energy over several volumes, which also gives the bulk modulus against temperature, but it keeps the static shape of the cell at each volume. Neither includes the change of frequency that the phonons' own amplitudes bring.

### Polymorph S2

The structure (P1, 36 atoms) was taken from DFT and relaxed again in the learned potential, since phonons need a structure at rest in the forces that are used. Its volume went from 34.908 to 34.473 Å³ per atom, a change of −1.2%, and the furthest that an atom moved within the cell was 0.172 Å. The conventional cell is then a = 9.123, b = 12.715 and c = 12.752 Å, with α = 65.4°, β = 71.8° and γ = 70.4°.

The force constants come from moving each of the 36 atoms of the primitive cell by ±0.02 Å along three axes, in a supercell of 1152 atoms whose shortest repeat is 36.0 Å. On a mesh of 10×8×6 wave vectors, which avoids Γ, the frequencies reach 9.41 THz and average 3.18 THz. The lowest is 0.05 THz, so none is imaginary.

The mesh's modes are spread as follows, per atom of the crystal. Each mode is divided among the elements by their shares of its kinetic energy.

| Frequency (THz) | All | Br | Rb | Sb |
| --- | --- | --- | --- | --- |
| 0.00 to 0.31 | 0.0100 | 0.0072 | 0.0008 | 0.0019 |
| 0.31 to 0.63 | 0.1326 | 0.0997 | 0.0101 | 0.0229 |
| 0.63 to 0.94 | 0.2159 | 0.1666 | 0.0165 | 0.0328 |
| 0.94 to 1.25 | 0.2981 | 0.2414 | 0.0252 | 0.0315 |
| 1.25 to 1.57 | 0.2618 | 0.1884 | 0.0482 | 0.0251 |
| 1.57 to 1.88 | 0.2449 | 0.1580 | 0.0726 | 0.0143 |
| 1.88 to 2.20 | 0.1700 | 0.1158 | 0.0503 | 0.0039 |
| 2.20 to 2.51 | 0.2395 | 0.2205 | 0.0160 | 0.0030 |
| 2.51 to 2.82 | 0.1494 | 0.1350 | 0.0052 | 0.0093 |
| 2.82 to 3.14 | 0.0300 | 0.0289 | 0.0003 | 0.0008 |
| 3.14 to 3.45 | 0.2756 | 0.2569 | 0.0030 | 0.0156 |
| 3.45 to 3.76 | 0.1851 | 0.1471 | 0.0008 | 0.0372 |
| 3.76 to 4.08 | 0.0649 | 0.0524 | 0.0006 | 0.0120 |
| 5.02 to 5.33 | 0.1229 | 0.1217 | 0.0001 | 0.0011 |
| 5.33 to 5.65 | 0.0437 | 0.0433 | 0.0001 | 0.0004 |
| 5.65 to 5.96 | 0.0537 | 0.0533 | 0.0000 | 0.0004 |
| 5.96 to 6.27 | 0.0296 | 0.0294 | 0.0000 | 0.0002 |
| 6.59 to 6.90 | 0.0278 | 0.0165 | 0.0000 | 0.0113 |
| 6.90 to 7.21 | 0.1414 | 0.0723 | 0.0001 | 0.0691 |
| 7.21 to 7.53 | 0.1057 | 0.0523 | 0.0001 | 0.0533 |
| 7.53 to 7.84 | 0.1144 | 0.0592 | 0.0001 | 0.0550 |
| 7.84 to 8.16 | 0.0274 | 0.0123 | 0.0000 | 0.0151 |
| 9.10 to 9.41 | 0.0556 | 0.0553 | 0.0000 | 0.0003 |

#### Heat capacity and entropy

With x = hν/kT, a mode adds k·x²eˣ/(eˣ − 1)² to the heat capacity, k[x/(eˣ − 1) − ln(1 − e⁻ˣ)] to the entropy, and hν/2 + kT ln(1 − e⁻ˣ) to the free energy. These are averaged over the mesh, and given per atom. The mean square frequency is 15.45 THz², which corresponds to a Debye temperature of (h/k)·√(5⟨ν²⟩/3) = 244 K.

| T (K) | Free energy (meV) | Energy (meV) | Entropy (k) | Cv (k) | Cv (J/(g K)) |
| --- | --- | --- | --- | --- | --- |
| 0 | 19.70 | 19.70 | 0.0000 | 0.0000 | 0.0000 |
| 30 | 18.97 | 20.98 | 0.7770 | 1.1358 | 0.1096 |
| 40 | 18.14 | 22.10 | 1.1499 | 1.4580 | 0.1407 |
| 50 | 16.99 | 23.47 | 1.5031 | 1.7070 | 0.1647 |
| 75 | 12.89 | 27.65 | 2.2835 | 2.1343 | 0.2059 |
| 100 | 7.25 | 32.55 | 2.9363 | 2.3969 | 0.2312 |
| 125 | 0.31 | 37.91 | 3.4905 | 2.5642 | 0.2474 |
| 150 | −7.74 | 43.56 | 3.9684 | 2.6741 | 0.2580 |
| 200 | −26.60 | 55.38 | 4.7573 | 2.8012 | 0.2703 |
| 250 | −48.51 | 67.61 | 5.3902 | 2.8675 | 0.2766 |
| 300 | −72.90 | 80.06 | 5.9166 | 2.9058 | 0.2803 |
| 350 | −99.39 | 92.63 | 6.3665 | 2.9297 | 0.2826 |
| 400 | −127.68 | 105.29 | 6.7588 | 2.9456 | 0.2842 |
| 450 | −157.57 | 118.01 | 7.1064 | 2.9566 | 0.2852 |
| 500 | −188.87 | 130.76 | 7.4184 | 2.9646 | 0.2860 |
| 600 | −255.20 | 156.36 | 7.9599 | 2.9751 | 0.2870 |
| 700 | −325.82 | 182.03 | 8.4190 | 2.9816 | 0.2877 |
| 800 | −400.12 | 207.74 | 8.8175 | 2.9857 | 0.2881 |
| 900 | −477.65 | 233.48 | 9.1693 | 2.9886 | 0.2883 |
| 1000 | −558.05 | 259.25 | 9.4843 | 2.9907 | 0.2885 |

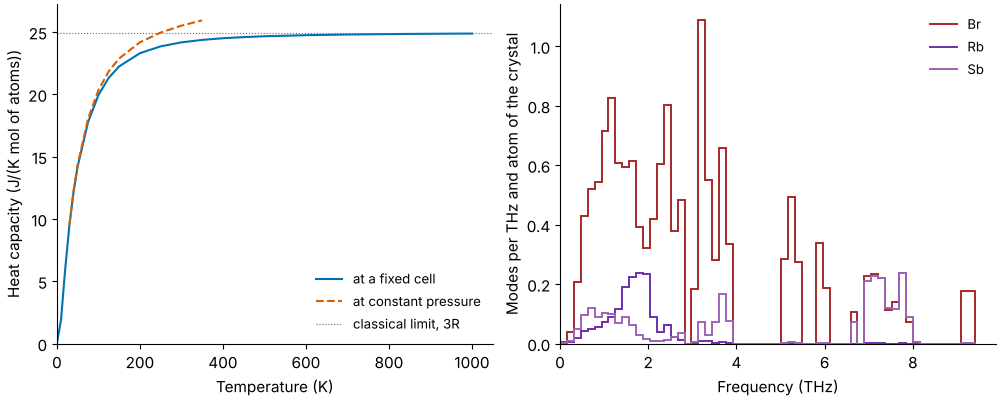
The lattice's heat capacity in S2 (left), and the density of the phonons from which it comes, divided among the elements by their shares of each mode's kinetic energy (right). The curve at constant pressure ends before the strain from warming passes 1.7% in the mean or 3% in one direction.

#### Stiffness

The cell was strained by ±0.6% in each of the six Voigt directions, with shears as engineering strains, and its atoms were relaxed each time. x, y and z are the Cartesian axes in which the conventional cell's unit vectors are a = (1.000, 0.000, 0.000), b = (0.336, 0.942, 0.000), c = (0.313, 0.330, 0.891). Stresses are in GPa, and positive in tension.

| Strain | xx | yy | zz | yz | xz | xy | Energy (meV/atom) | Largest shift (Å) |
| --- | --- | --- | --- | --- | --- | --- | --- | --- |
| +xx | 0.102 | 0.051 | 0.047 | −0.008 | −0.005 | 0.003 | 0.066 | 0.019 |
| −xx | −0.108 | −0.054 | −0.050 | 0.009 | 0.006 | −0.003 | 0.070 | 0.019 |
| +yy | 0.051 | 0.110 | 0.033 | 0.007 | −0.003 | 0.007 | 0.073 | 0.018 |
| −yy | −0.054 | −0.119 | −0.036 | −0.008 | 0.004 | −0.007 | 0.077 | 0.019 |
| +zz | 0.047 | 0.033 | 0.090 | 0.000 | 0.001 | −0.006 | 0.060 | 0.026 |
| −zz | −0.050 | −0.035 | −0.098 | −0.001 | −0.002 | 0.006 | 0.064 | 0.025 |
| +yz | −0.009 | 0.007 | −0.001 | 0.027 | −0.005 | −0.001 | 0.018 | 0.024 |
| −yz | 0.008 | −0.008 | −0.001 | −0.027 | 0.006 | 0.001 | 0.019 | 0.023 |
| +xz | −0.006 | −0.004 | 0.001 | −0.005 | 0.036 | −0.002 | 0.024 | 0.014 |
| −xz | 0.005 | 0.003 | −0.002 | 0.005 | −0.035 | 0.002 | 0.024 | 0.014 |
| +xy | 0.002 | 0.006 | −0.006 | −0.001 | −0.002 | 0.029 | 0.020 | 0.021 |
| −xy | −0.004 | −0.007 | 0.005 | 0.001 | 0.002 | −0.029 | 0.019 | 0.022 |

Each column of the stiffness is the difference between two such stresses over 0.012. So C₁₁ = (0.102 − (−0.108))/0.012 = 17.5 GPa. Making the matrix symmetric and giving it the relaxed structure's symmetry changes no entry by more than 0.1 GPa.

| C (GPa) | xx | yy | zz | yz | xz | xy |
| --- | --- | --- | --- | --- | --- | --- |
| xx | 17.5 | 8.7 | 8.1 | −1.4 | −0.9 | 0.5 |
| yy | 8.7 | 19.1 | 5.7 | 1.3 | −0.6 | 1.1 |
| zz | 8.1 | 5.7 | 15.7 | 0.0 | 0.2 | −0.9 |
| yz | −1.4 | 1.3 | 0.0 | 4.5 | −0.9 | −0.2 |
| xz | −0.9 | −0.6 | 0.2 | −0.9 | 5.9 | −0.3 |
| xy | 0.5 | 1.1 | −0.9 | −0.2 | −0.3 | 4.8 |

Its least eigenvalue is 3.3 GPa, so it resists every strain. Its inverse is the compliance S, and one over the sum of S's upper left nine entries is the static bulk modulus under even pressure, 10.6 GPa.

#### Grüneisen parameters

The force constants were calculated again in each of the twelve strained cells. A mode with eigenvector e and angular frequency ω then has γᵢ = −⟨e|∂D/∂εᵢ|e⟩/(2ω²) = −∂ln ω/∂εᵢ, where D is the dynamical matrix, and its volume parameter is the mean of γ along x, y and z. The optical modes at Γ are these. Modes within 0.005 THz share their mean. No separate long-range electric term is added to the phonons, so the splitting of longitudinal from transverse optical modes is missing at Γ and rough near it.

| Mode | THz | Mostly | γ xx | γ yy | γ zz | γ volume |
| --- | --- | --- | --- | --- | --- | --- |
| 4 | 0.47 | Br 81% | −0.69 | 2.29 | −1.19 | 0.14 |
| 5 | 0.51 | Br 85% | 3.30 | 3.66 | 0.89 | 2.62 |
| 6 | 0.59 | Br 75% | 2.52 | 1.01 | 5.48 | 3.00 |
| 7 | 0.69 | Br 69% | 1.39 | 2.73 | 2.66 | 2.26 |
| 8 | 0.71 | Br 79% | 1.68 | 2.25 | 2.19 | 2.04 |
| 9 | 0.73 | Br 74% | 1.24 | 1.81 | 1.62 | 1.56 |
| 10 | 0.83 | Br 79% | 2.74 | 1.35 | 2.92 | 2.33 |
| 11 | 0.86 | Br 73% | 2.97 | 2.13 | 2.50 | 2.53 |
| 12 | 0.90 | Br 82% | 2.61 | 3.39 | 2.37 | 2.79 |
| 13 | 0.93 | Br 86% | 2.66 | 2.54 | 2.68 | 2.63 |
| 14 | 0.98 | Br 85% | 2.53 | 2.46 | 3.14 | 2.71 |
| 15 | 1.01 | Br 78% | 2.29 | 2.43 | 2.68 | 2.47 |
| 16 | 1.05 | Br 80% | 2.81 | 1.97 | 3.46 | 2.75 |
| 17 | 1.07 | Br 83% | 3.04 | 2.36 | 2.58 | 2.66 |
| 18 | 1.10 | Br 81% | 2.60 | 2.05 | 2.83 | 2.49 |
| 19 | 1.12 | Br 70% | 3.47 | 3.10 | 2.05 | 2.87 |
| 20 | 1.15 | Br 64% | 1.61 | 2.25 | 3.48 | 2.45 |
| 21 | 1.17 | Br 81% | 1.80 | 3.38 | 2.76 | 2.65 |
| 22 | 1.21 | Br 84% | 2.06 | 2.25 | 3.82 | 2.71 |
| 23 | 1.22 | Br 86% | 2.09 | 1.63 | 3.32 | 2.35 |
| 24 | 1.25 | Br 79% | 2.06 | 2.89 | 2.84 | 2.60 |
| 25 | 1.27 | Br 81% | 2.45 | 3.69 | 2.19 | 2.78 |
| 26 | 1.33 | Br 89% | 3.15 | 1.88 | 2.67 | 2.57 |
| 27 | 1.34 | Br 79% | 2.70 | 2.44 | 2.51 | 2.55 |
| 28 | 1.40 | Br 57% | 2.86 | 1.94 | 1.29 | 2.03 |
| 29 | 1.45 | Br 73% | 2.23 | 3.22 | 1.42 | 2.29 |
| 30 | 1.47 | Br 63% | 2.89 | 1.99 | 1.80 | 2.23 |
| 31 | 1.50 | Br 69% | 2.55 | 2.29 | 1.74 | 2.19 |
| 32 | 1.52 | Br 73% | 2.52 | 2.94 | 1.60 | 2.36 |
| 33 | 1.55 | Br 72% | 2.65 | 2.25 | 1.84 | 2.25 |
| 34 | 1.55 | Br 79% | 2.65 | 2.25 | 1.84 | 2.25 |
| 35 | 1.59 | Br 65% | 2.21 | 2.87 | 1.90 | 2.33 |
| 36 | 1.64 | Br 68% | 2.29 | 2.51 | 1.88 | 2.22 |
| 37 | 1.67 | Br 73% | 3.43 | 1.67 | 2.66 | 2.59 |
| 38 | 1.73 | Br 59% | 2.70 | 1.13 | 2.61 | 2.14 |
| 39 | 1.75 | Br 59% | 2.13 | 2.30 | 2.24 | 2.23 |
| 40 | 1.77 | Rb 50% | 2.23 | 2.27 | 1.59 | 2.03 |
| 41 | 1.80 | Br 63% | 2.78 | 1.66 | 1.67 | 2.04 |
| 42 | 1.82 | Br 74% | 2.35 | 2.60 | 1.92 | 2.29 |
| 43 | 1.90 | Rb 52% | 2.15 | 3.23 | 1.51 | 2.30 |
| 44 | 1.91 | Rb 53% | 1.89 | 2.39 | 1.94 | 2.07 |
| 45 | 1.97 | Br 71% | 1.27 | 2.04 | 1.57 | 1.62 |
| 46 | 2.05 | Br 78% | 1.20 | 2.49 | 1.25 | 1.64 |
| 47 | 2.10 | Br 77% | 0.86 | 1.63 | 1.46 | 1.32 |
| 48 | 2.17 | Br 84% | 2.43 | 1.16 | 1.84 | 1.81 |
| 49 | 2.21 | Br 93% | 0.79 | 0.60 | 1.09 | 0.83 |
| 50 | 2.25 | Br 96% | 0.79 | 0.53 | 1.04 | 0.79 |
| 51 | 2.30 | Br 94% | 0.67 | 1.25 | 1.40 | 1.11 |
| 52 | 2.36 | Br 93% | 0.81 | 1.03 | 0.90 | 0.91 |
| 53 | 2.43 | Br 96% | 0.96 | 0.82 | 1.21 | 1.00 |
| 54 | 2.44 | Br 94% | 1.15 | 0.71 | 1.13 | 1.00 |
| 55 | 2.47 | Br 89% | 1.26 | 1.04 | 1.27 | 1.19 |
| 56 | 2.48 | Br 92% | 1.13 | 0.91 | 1.02 | 1.02 |
| 57 | 2.54 | Br 91% | 0.80 | 0.97 | 0.98 | 0.92 |
| 58 | 2.55 | Br 87% | 1.06 | 1.08 | 1.42 | 1.19 |
| 59 | 2.60 | Br 91% | 0.69 | 1.12 | 0.81 | 0.87 |
| 60 | 2.67 | Br 90% | 1.03 | 1.18 | 0.93 | 1.05 |
| 61 | 2.74 | Br 89% | 0.92 | 0.85 | 0.60 | 0.79 |
| 62 | 2.78 | Br 91% | 0.71 | 1.07 | 0.77 | 0.85 |
| 63 | 3.10 | Br 95% | 0.33 | 0.38 | 0.19 | 0.30 |
| 64 | 3.14 | Br 97% | 0.43 | 0.28 | 0.11 | 0.27 |
| 65 | 3.15 | Br 83% | 0.30 | 0.27 | 0.25 | 0.27 |
| 66 | 3.19 | Br 96% | 0.46 | 0.40 | 0.52 | 0.46 |
| 67 | 3.23 | Br 95% | 0.47 | 0.33 | 0.53 | 0.44 |
| 68 | 3.23 | Br 94% | 0.59 | 0.52 | 0.45 | 0.52 |
| 69 | 3.27 | Br 97% | 0.47 | 0.35 | 0.44 | 0.42 |
| 70 | 3.30 | Br 91% | 0.54 | 0.61 | 0.61 | 0.59 |
| 71 | 3.32 | Br 94% | 0.71 | 0.45 | 0.52 | 0.56 |
| 72 | 3.34 | Br 95% | 0.60 | 0.77 | 0.59 | 0.66 |
| 73 | 3.41 | Br 93% | 0.76 | 0.67 | 0.39 | 0.61 |
| 74 | 3.53 | Br 80% | 0.20 | 0.08 | 0.17 | 0.15 |
| 75 | 3.58 | Br 79% | 0.26 | 0.08 | 0.18 | 0.18 |
| 76 | 3.61 | Br 79% | 0.19 | 0.20 | 0.28 | 0.22 |
| 77 | 3.66 | Br 79% | 0.23 | 0.18 | 0.33 | 0.24 |
| 78 | 3.70 | Br 79% | 0.24 | 0.33 | 0.26 | 0.28 |
| 79 | 3.74 | Br 79% | 0.27 | 0.24 | 0.23 | 0.25 |
| 80 | 3.74 | Br 80% | 0.27 | 0.24 | 0.23 | 0.25 |
| 81 | 3.79 | Br 77% | 0.38 | 0.50 | 0.29 | 0.39 |
| 82 | 3.84 | Br 82% | 0.54 | 0.31 | 0.37 | 0.41 |
| 83 | 5.05 | Br 99% | 0.37 | 0.52 | −0.04 | 0.29 |
| 84 | 5.16 | Br 99% | 0.23 | 0.21 | 0.54 | 0.33 |
| 85 | 5.24 | Br 99% | 0.60 | 0.57 | 0.32 | 0.50 |
| 86 | 5.29 | Br 100% | 0.50 | 0.63 | 0.27 | 0.47 |
| 87 | 5.33 | Br 99% | 0.45 | 0.41 | 0.32 | 0.39 |
| 88 | 5.38 | Br 99% | 0.47 | 0.29 | 0.49 | 0.42 |
| 89 | 5.93 | Br 99% | 0.19 | 0.20 | 0.25 | 0.21 |
| 90 | 5.96 | Br 99% | 0.24 | 0.28 | 0.26 | 0.26 |
| 91 | 6.02 | Br 99% | 0.34 | 0.29 | 0.25 | 0.29 |
| 92 | 6.63 | Br 59% | 0.04 | −0.26 | −0.04 | −0.09 |
| 93 | 6.90 | Br 58% | −0.11 | 0.09 | −0.03 | −0.02 |
| 94 | 6.97 | Sb 51% | 0.44 | 0.40 | 0.16 | 0.33 |
| 95 | 7.00 | Br 50% | 0.02 | 0.26 | −0.12 | 0.06 |
| 96 | 7.12 | Br 51% | 0.06 | 0.29 | 0.02 | 0.12 |
| 97 | 7.15 | Sb 54% | 0.33 | 0.39 | 0.07 | 0.26 |
| 98 | 7.21 | Sb 51% | 0.13 | 0.26 | 0.02 | 0.14 |
| 99 | 7.24 | Br 56% | 0.12 | 0.18 | −0.02 | 0.09 |
| 100 | 7.29 | Sb 52% | 0.28 | 0.47 | 0.02 | 0.26 |
| 101 | 7.42 | Sb 54% | 0.18 | 0.34 | 0.04 | 0.19 |
| 102 | 7.56 | Br 56% | 0.09 | −0.04 | 0.14 | 0.06 |
| 103 | 7.68 | Br 61% | 0.14 | 0.24 | 0.08 | 0.15 |
| 104 | 7.73 | Sb 52% | 0.26 | 0.06 | 0.22 | 0.18 |
| 105 | 7.78 | Sb 54% | 0.22 | −0.02 | 0.44 | 0.21 |
| 106 | 7.87 | Sb 54% | 0.22 | 0.04 | 0.37 | 0.21 |
| 107 | 9.19 | Br 99% | −0.10 | −0.12 | −0.07 | −0.10 |
| 108 | 9.40 | Br 100% | 0.13 | −0.04 | 0.20 | 0.10 |

Over the whole mesh, with the branches numbered by frequency at each wave vector:

| Branch | Range (THz) | Mean γ | Its standard deviation | Heat capacity at 300 K (k) | Mostly |
| --- | --- | --- | --- | --- | --- |
| 1 | 0.05 to 0.48 | 2.18 | 1.07 | 0.987 | Br 74% |
| 2 | 0.09 to 0.52 | 2.33 | 0.55 | 0.995 | Br 74% |
| 3 | 0.14 to 0.59 | 2.29 | 0.68 | 0.999 | Br 75% |
| 4 | 0.46 to 0.61 | 2.23 | 0.59 | 0.999 | Br 76% |
| 5 | 0.51 to 0.64 | 2.36 | 0.36 | 0.999 | Br 76% |
| 6 | 0.58 to 0.69 | 2.35 | 0.32 | 0.999 | Br 76% |
| 7 | 0.62 to 0.73 | 2.39 | 0.28 | 0.999 | Br 75% |
| 8 | 0.67 to 0.76 | 2.34 | 0.29 | 0.999 | Br 77% |
| 9 | 0.72 to 0.80 | 2.45 | 0.26 | 0.999 | Br 74% |
| 10 | 0.77 to 0.85 | 2.41 | 0.25 | 0.999 | Br 76% |
| 11 | 0.81 to 0.90 | 2.52 | 0.19 | 0.998 | Br 79% |
| 12 | 0.85 to 0.93 | 2.58 | 0.20 | 0.998 | Br 79% |
| 13 | 0.88 to 0.96 | 2.55 | 0.19 | 0.998 | Br 80% |
| 14 | 0.92 to 0.99 | 2.54 | 0.15 | 0.998 | Br 80% |
| 15 | 0.96 to 1.02 | 2.56 | 0.16 | 0.998 | Br 80% |
| 16 | 0.99 to 1.05 | 2.56 | 0.15 | 0.998 | Br 80% |
| 17 | 1.01 to 1.08 | 2.62 | 0.12 | 0.998 | Br 80% |
| 18 | 1.06 to 1.11 | 2.63 | 0.13 | 0.997 | Br 82% |
| 19 | 1.09 to 1.13 | 2.64 | 0.14 | 0.997 | Br 82% |
| 20 | 1.11 to 1.17 | 2.62 | 0.13 | 0.997 | Br 82% |
| 21 | 1.14 to 1.20 | 2.57 | 0.15 | 0.997 | Br 82% |
| 22 | 1.16 to 1.23 | 2.57 | 0.15 | 0.997 | Br 83% |
| 23 | 1.19 to 1.25 | 2.57 | 0.14 | 0.997 | Br 81% |
| 24 | 1.22 to 1.28 | 2.57 | 0.13 | 0.997 | Br 79% |
| 25 | 1.25 to 1.31 | 2.50 | 0.11 | 0.996 | Br 79% |
| 26 | 1.29 to 1.35 | 2.45 | 0.13 | 0.996 | Br 78% |
| 27 | 1.32 to 1.39 | 2.37 | 0.14 | 0.996 | Br 76% |
| 28 | 1.36 to 1.42 | 2.34 | 0.15 | 0.996 | Br 73% |
| 29 | 1.39 to 1.45 | 2.31 | 0.16 | 0.996 | Br 69% |
| 30 | 1.43 to 1.49 | 2.30 | 0.11 | 0.995 | Br 67% |
| 31 | 1.46 to 1.52 | 2.32 | 0.13 | 0.995 | Br 68% |
| 32 | 1.49 to 1.54 | 2.37 | 0.11 | 0.995 | Br 64% |
| 33 | 1.51 to 1.58 | 2.37 | 0.16 | 0.995 | Br 71% |
| 34 | 1.55 to 1.61 | 2.33 | 0.14 | 0.995 | Br 70% |
| 35 | 1.59 to 1.63 | 2.30 | 0.12 | 0.995 | Br 70% |
| 36 | 1.61 to 1.66 | 2.30 | 0.15 | 0.994 | Br 71% |
| 37 | 1.65 to 1.69 | 2.36 | 0.17 | 0.994 | Br 67% |
| 38 | 1.68 to 1.73 | 2.20 | 0.17 | 0.994 | Br 63% |
| 39 | 1.70 to 1.77 | 2.07 | 0.16 | 0.994 | Br 61% |
| 40 | 1.75 to 1.80 | 2.06 | 0.14 | 0.993 | Br 58% |
| 41 | 1.79 to 1.84 | 2.02 | 0.10 | 0.993 | Br 62% |
| 42 | 1.82 to 1.90 | 1.99 | 0.12 | 0.993 | Br 58% |
| 43 | 1.88 to 1.96 | 2.05 | 0.14 | 0.992 | Br 54% |
| 44 | 1.90 to 1.99 | 1.82 | 0.11 | 0.992 | Br 51% |
| 45 | 1.97 to 2.02 | 1.70 | 0.08 | 0.992 | Br 61% |
| 46 | 2.03 to 2.07 | 1.65 | 0.06 | 0.991 | Br 77% |
| 47 | 2.07 to 2.12 | 1.40 | 0.11 | 0.991 | Br 80% |
| 48 | 2.12 to 2.18 | 1.69 | 0.10 | 0.990 | Br 86% |
| 49 | 2.20 to 2.24 | 0.84 | 0.06 | 0.990 | Br 89% |
| 50 | 2.24 to 2.27 | 0.84 | 0.05 | 0.989 | Br 93% |
| 51 | 2.30 to 2.34 | 1.02 | 0.11 | 0.989 | Br 94% |
| 52 | 2.33 to 2.37 | 1.02 | 0.12 | 0.988 | Br 95% |
| 53 | 2.40 to 2.43 | 1.02 | 0.14 | 0.988 | Br 93% |
| 54 | 2.43 to 2.45 | 1.05 | 0.08 | 0.987 | Br 90% |
| 55 | 2.45 to 2.48 | 1.09 | 0.11 | 0.987 | Br 91% |
| 56 | 2.46 to 2.49 | 1.08 | 0.08 | 0.987 | Br 92% |
| 57 | 2.49 to 2.54 | 0.96 | 0.06 | 0.987 | Br 91% |
| 58 | 2.53 to 2.57 | 1.07 | 0.06 | 0.986 | Br 88% |
| 59 | 2.60 to 2.62 | 0.90 | 0.02 | 0.986 | Br 91% |
| 60 | 2.67 to 2.71 | 1.11 | 0.04 | 0.985 | Br 92% |
| 61 | 2.72 to 2.75 | 0.78 | 0.04 | 0.984 | Br 90% |
| 62 | 2.77 to 2.79 | 0.87 | 0.02 | 0.984 | Br 91% |
| 63 | 3.10 to 3.12 | 0.31 | 0.02 | 0.980 | Br 96% |
| 64 | 3.13 to 3.15 | 0.29 | 0.02 | 0.979 | Br 92% |
| 65 | 3.15 to 3.16 | 0.34 | 0.02 | 0.979 | Br 87% |
| 66 | 3.18 to 3.21 | 0.41 | 0.03 | 0.979 | Br 96% |
| 67 | 3.20 to 3.23 | 0.44 | 0.03 | 0.978 | Br 95% |
| 68 | 3.23 to 3.25 | 0.51 | 0.02 | 0.978 | Br 92% |
| 69 | 3.26 to 3.28 | 0.47 | 0.03 | 0.977 | Br 95% |
| 70 | 3.28 to 3.30 | 0.53 | 0.03 | 0.977 | Br 94% |
| 71 | 3.32 to 3.34 | 0.58 | 0.02 | 0.977 | Br 94% |
| 72 | 3.33 to 3.34 | 0.62 | 0.03 | 0.977 | Br 95% |
| 73 | 3.41 to 3.45 | 0.68 | 0.03 | 0.975 | Br 92% |
| 74 | 3.52 to 3.54 | 0.12 | 0.01 | 0.974 | Br 80% |
| 75 | 3.58 to 3.61 | 0.22 | 0.02 | 0.973 | Br 79% |
| 76 | 3.61 to 3.66 | 0.25 | 0.03 | 0.972 | Br 80% |
| 77 | 3.65 to 3.69 | 0.24 | 0.02 | 0.972 | Br 79% |
| 78 | 3.69 to 3.73 | 0.25 | 0.02 | 0.971 | Br 79% |
| 79 | 3.71 to 3.76 | 0.27 | 0.03 | 0.971 | Br 79% |
| 80 | 3.74 to 3.78 | 0.29 | 0.03 | 0.970 | Br 80% |
| 81 | 3.77 to 3.84 | 0.34 | 0.03 | 0.970 | Br 80% |
| 82 | 3.79 to 3.89 | 0.40 | 0.02 | 0.969 | Br 82% |
| 83 | 5.04 to 5.06 | 0.29 | 0.01 | 0.947 | Br 99% |
| 84 | 5.16 to 5.19 | 0.38 | 0.04 | 0.945 | Br 99% |
| 85 | 5.18 to 5.24 | 0.38 | 0.05 | 0.944 | Br 99% |
| 86 | 5.25 to 5.33 | 0.42 | 0.03 | 0.942 | Br 99% |
| 87 | 5.28 to 5.37 | 0.43 | 0.02 | 0.942 | Br 99% |
| 88 | 5.37 to 5.46 | 0.45 | 0.01 | 0.940 | Br 99% |
| 89 | 5.93 to 5.95 | 0.23 | 0.01 | 0.928 | Br 99% |
| 90 | 5.95 to 5.96 | 0.25 | 0.01 | 0.928 | Br 99% |
| 91 | 6.01 to 6.02 | 0.28 | 0.00 | 0.926 | Br 99% |
| 92 | 6.59 to 6.70 | −0.09 | 0.02 | 0.911 | Br 59% |
| 93 | 6.90 to 6.98 | 0.04 | 0.06 | 0.903 | Br 56% |
| 94 | 6.97 to 7.03 | 0.22 | 0.06 | 0.902 | Sb 51% |
| 95 | 7.00 to 7.10 | 0.14 | 0.05 | 0.900 | Sb 51% |
| 96 | 7.09 to 7.16 | 0.12 | 0.03 | 0.898 | Br 51% |
| 97 | 7.15 to 7.22 | 0.18 | 0.05 | 0.897 | Sb 50% |
| 98 | 7.21 to 7.27 | 0.16 | 0.03 | 0.896 | Br 50% |
| 99 | 7.24 to 7.35 | 0.19 | 0.03 | 0.894 | Br 50% |
| 100 | 7.29 to 7.41 | 0.20 | 0.02 | 0.892 | Sb 51% |
| 101 | 7.40 to 7.58 | 0.16 | 0.03 | 0.889 | Sb 51% |
| 102 | 7.56 to 7.66 | 0.11 | 0.02 | 0.885 | Br 56% |
| 103 | 7.66 to 7.72 | 0.16 | 0.01 | 0.883 | Br 55% |
| 104 | 7.71 to 7.82 | 0.17 | 0.01 | 0.881 | Br 50% |
| 105 | 7.76 to 7.90 | 0.20 | 0.02 | 0.879 | Sb 53% |
| 106 | 7.81 to 8.05 | 0.23 | 0.01 | 0.877 | Sb 55% |
| 107 | 9.19 to 9.20 | −0.10 | 0.00 | 0.838 | Br 99% |
| 108 | 9.40 to 9.41 | 0.10 | 0.00 | 0.831 | Br 100% |

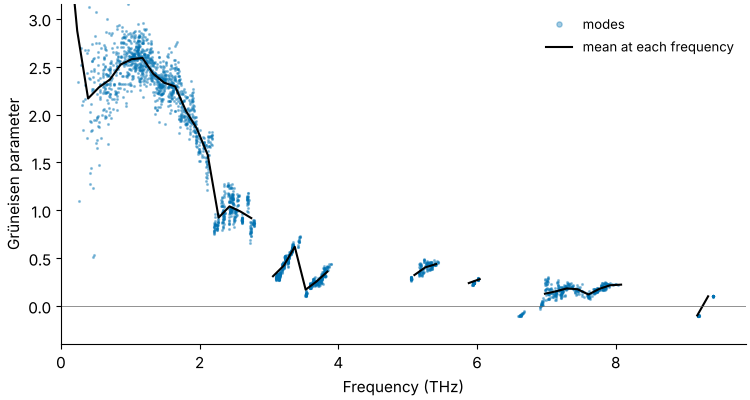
The volume Grüneisen parameters of 2,500 modes of S2 picked at random from the mesh, of which 8 lie outside the plot. A positive one softens as the crystal swells. Modes with a negative one hold 1.8% of the heat capacity at 300 K.

#### Expansion to first order

Warming at a fixed cell builds up a thermal pressure, positive in compression, whose slope with temperature is Σ c·γᵢ/V over the modes, where c is a mode's heat capacity. Letting the cell yield turns that into α = S·Σ c·γ/V. At 300 K, Cv = 2.9058 k per atom and V = 34.473 Å³ per atom, so Cv/V = 1.1638 MPa/K.

| Direction | γ, weighted by heat capacity | Thermal pressure's slope (MPa/K) | α (10⁻⁶/K) |
| --- | --- | --- | --- |
| xx | 1.309 | 1.523 | 38.15 |
| yy | 1.296 | 1.508 | 44.44 |
| zz | 1.294 | 1.506 | 59.23 |
| yz | 0.013 | 0.016 | 2.18 |
| xz | −0.032 | −0.037 | 1.38 |
| xy | −0.042 | −0.049 | −13.30 |

The first three add up to a volume coefficient of 141.8×10⁻⁶/K, and the shears are engineering strains. The tensor's principal values are 33.9, 48.6, 59.3×10⁻⁶/K. Zero-point motion alone swells the static cell by 0.57% in volume. The heat capacity at constant pressure adds T·V·α·C·α, which is 0.1610 k per atom at 300 K.

| T (K) | γ = αBV/Cv | α along a (10⁻⁶/K) | along b | along c | α volume | Volume over the static one (%) | Cp (J/(K mol of atoms)) |
| --- | --- | --- | --- | --- | --- | --- | --- |
| 30 | 2.082 | 21.90 | 23.81 | 36.34 | 88.97 | 0.696 | 9.496 |
| 40 | 1.915 | 26.74 | 28.32 | 42.21 | 105.02 | 0.794 | 12.220 |
| 50 | 1.790 | 29.74 | 31.18 | 45.80 | 114.97 | 0.905 | 14.340 |
| 75 | 1.591 | 33.66 | 35.01 | 50.35 | 127.78 | 1.210 | 18.017 |
| 100 | 1.481 | 35.46 | 36.82 | 52.36 | 133.55 | 1.538 | 20.325 |
| 125 | 1.416 | 36.44 | 37.81 | 53.42 | 136.61 | 1.876 | 21.838 |
| 150 | 1.376 | 37.03 | 38.40 | 54.05 | 138.43 | 2.220 | 22.871 |
| 200 | 1.332 | 37.66 | 39.04 | 54.71 | 140.35 | 2.917 | 24.165 |
| 250 | 1.310 | 37.97 | 39.35 | 55.04 | 141.30 | 3.622 | 24.949 |
| 300 | 1.297 | 38.15 | 39.52 | 55.22 | 141.82 | 4.330 | 25.499 |
| 350 | 1.290 | 38.25 | 39.63 | 55.33 | 142.15 | 5.040 | 25.928 |

Under 30 K the mesh is too coarse for the few modes that count. By 400 K the strain from warming has passed 1.7% in the mean or 3% in one direction, and a theory of first order gives no value.

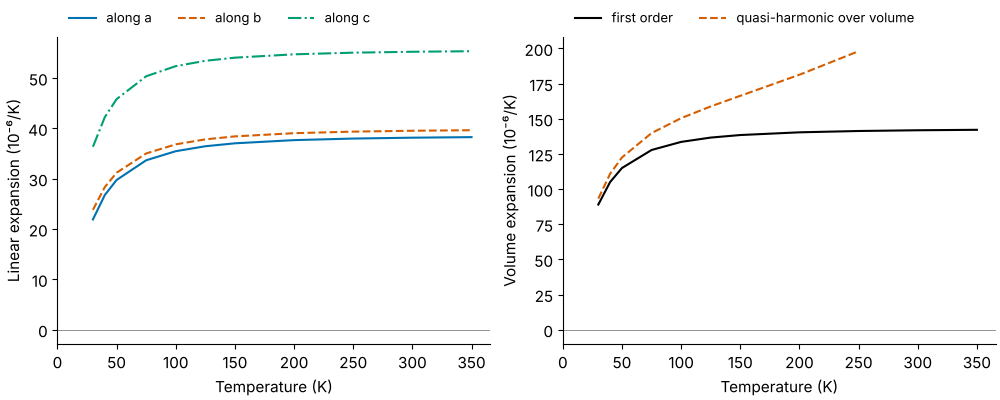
The coefficients of thermal expansion of S2, along the conventional cell's axes to first order (left) and of its volume (right). The first-order curves end before the strain from warming passes 1.7% in the mean or 3% in one direction. The quasi-harmonic curve ends where its least free energy leaves the volumes in the fit, or at 1,000 K.

#### The quasi-harmonic approximation over volume

At each of these volumes the cell's shape and the atoms were relaxed in the static potential, and the phonons were calculated again. Energies are in meV per atom, the static one being measured from the static minimum.

| Change (%) | Volume (Å³/atom) | Static energy | Static pressure (GPa) | Lowest mode (THz) | Mean (THz) | Phonons' free energy at 0 K | 300 K | 600 K | 900 K | In the fit |
| --- | --- | --- | --- | --- | --- | --- | --- | --- | --- | --- |
| −3.5 | 33.266 | 1.56 | 0.438 | 0.06 | 3.256 | 20.20 | −69.40 | −248.25 | −467.25 | yes |
| −2.0 | 33.783 | 0.49 | 0.233 | 0.06 | 3.221 | 19.98 | −70.90 | −251.22 | −471.70 | yes |
| −1.0 | 34.128 | 0.12 | 0.111 | 0.05 | 3.198 | 19.84 | −71.87 | −253.15 | −474.59 | yes |
| 0.0 | 34.473 | 0.00 | 0.000 | 0.05 | 3.176 | 19.70 | −72.90 | −255.19 | −477.65 | yes |
| 1.0 | 34.818 | 0.11 | −0.101 | 0.05 | 3.156 | 19.58 | −73.86 | −257.10 | −480.51 | yes |
| 2.0 | 35.162 | 0.43 | −0.194 | 0.03 | 3.136 | 19.45 | −74.83 | −259.03 | −483.40 | yes |
| 3.5 | 35.679 | 1.26 | −0.316 | 0.02 | 3.108 | 19.28 | −76.27 | −261.89 | −487.67 | yes |
| 5.0 | 36.196 | 2.45 | −0.419 | 0.03 | 3.081 | 19.11 | −77.75 | −264.84 | −492.09 | yes |
| 7.0 | 36.886 | 4.50 | −0.529 | 0.04i | 3.048 | 18.91 | −79.71 | −268.73 | −497.91 | no |
| 9.5 | 37.748 | 7.62 | −0.621 | 0.09i | 3.018 | 18.72 | −81.61 | −272.48 | −503.51 | no |

Modes that are imaginary or under 0.1 THz are left out of the sums, and take their entropy with them. So the fit uses the longest run of volumes round the static one in which a real lowest mode keeps a third of its frequency, the share that is left out changes by under 0.05%, the cell relaxed, and the results lie on smooth curves.

The static energy is fitted by a third-order Birch–Murnaghan curve, which gives the calculated pressures within 0.01 GPa, and the phonons' free energy by a parabola, which misses it at 300 K by at most 0.026 meV per atom. Their sum F is least at the equilibrium volume. There B = V·∂²F/∂V², α = (∂s/∂V)/B with s the entropy, and Cp = Cv + T·V·B·α².

| T (K) | Volume (Å³/atom) | B (GPa) | α volume (10⁻⁶/K) | The same to first order | Cp (J/(K mol of atoms)) |
| --- | --- | --- | --- | --- | --- |
| 0 | 34.6713 | 10.4 | 0.0 | 0.0 | 0.000 |
| 50 | 34.7929 | 10.0 | 122.5 | 115.0 | 14.428 |
| 75 | 34.9087 | 9.7 | 139.8 | 127.8 | 18.108 |
| 100 | 35.0354 | 9.4 | 150.4 | 133.5 | 20.432 |
| 125 | 35.1709 | 9.1 | 158.8 | 136.6 | 21.972 |
| 150 | 35.3145 | 8.7 | 166.3 | 138.4 | 23.047 |
| 200 | 35.6229 | 8.1 | 181.3 | 140.4 | 24.465 |
| 250 | 35.9613 | 7.4 | 198.0 | 141.3 | 25.445 |

By 300 K the least free energy has left the volumes in the fit, and no value is given.

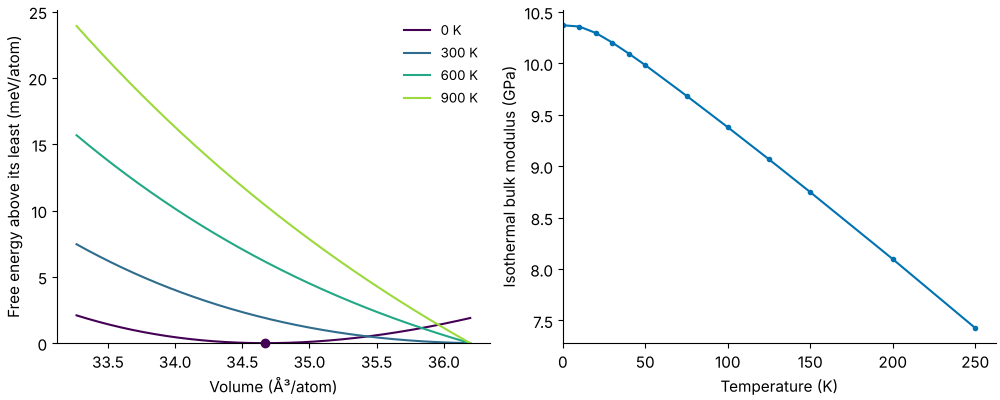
The fitted quasi-harmonic free energy of S2 against volume, each curve measured from its own lowest value, with a dot on each minimum that lies inside the range (left). The bulk modulus is the curvature at the minimum (right).

#### Error bars

The first-order calculation was repeated with a supercell of 576 atoms, a mesh of 6×6×6 and strains of ±1.0%. Its lowest mode is 0.08 THz. At 300 K the two runs give the following.

| Run | α along a (10⁻⁶/K) | along b | along c | α volume | γ = αBV/Cv | Static B (GPa) | Cp (J/(K mol of atoms)) | Entropy (J/(K mol of atoms)) |
| --- | --- | --- | --- | --- | --- | --- | --- | --- |
| Main | 38.15 | 39.52 | 55.22 | 141.82 | 1.30 | 10.65 | 25.50 | 49.19 |
| Repeated | 41.23 | 38.05 | 59.41 | 141.68 | 1.30 | 10.66 | 25.50 | 49.21 |

The route over volume ends at 250 K, so the two theories' difference there is carried to 300 K in proportion to the temperature.

| Value | Source | Arithmetic | Change |
| --- | --- | --- | --- |
| Volume expansion, first order (10⁻⁶/K) | supercell, mesh and strain | 141.68 − 141.82 | −0.14 |
| Volume expansion, first order (10⁻⁶/K) | the two theories | (198.05 − 141.30) × 300/250 | 68.10 |
| Grüneisen parameter, αBV/Cv | supercell, mesh and strain | 1.30 − 1.30 | 0.00 |
| Grüneisen parameter, αBV/Cv | the two theories | 68.10 × 0.0091, which is BV/Cv in 10⁶ K | 0.62 |
| Cp (J/(K mol of atoms)) | supercell, mesh and strain | 25.50 − 25.50 | 0.00 |
| Cp (J/(K mol of atoms)) | the expansion's bar | 2 × 68.10/141.82 × 1.34, which is Cp − Cv | 1.29 |
| Vibrational entropy (J/(K mol of atoms)) | supercell, mesh and strain | 49.21 − 49.19 | 0.02 |
| Static bulk modulus (GPa) | supercell, mesh and strain | 10.66 − 10.65 | 0.01 |

A value's bar is the root of the sum of the squares of its changes, and at least one in the last place that is printed.

### The polymorph's values

| At 300 K | Value | Error bar | The bar covers |
| --- | --- | --- | --- |
| Volume expansion, first order (10⁻⁶/K) | 141.8 | ±68.1 | supercell, mesh and strain; the two theories |
| Grüneisen parameter, αBV/Cv | 1.30 | ±0.62 | supercell, mesh and strain; the two theories |
| Cp (J/(K mol of atoms)) | 25.50 | ±1.29 | supercell, mesh and strain; the expansion's bar |
| Vibrational entropy (J/(K mol of atoms)) | 49.19 | ±0.02 | supercell, mesh and strain |
| Static bulk modulus (GPa) | 10.6 | ±0.1 | supercell, mesh and strain |
| Cp (J/(g K)) | 0.296 | ±0.015 | supercell, mesh and strain; the expansion's bar |
| Debye temperature of the hot limit, from the mean square frequency (K) | 244 | not calculated | nothing |

The linear expansion of S2 at 300 K, to first order and in 10⁻⁶/K, is:

| Run | Along a | Along b | Along c | Least principal value | Middle | Greatest |
| --- | --- | --- | --- | --- | --- | --- |
| Main | 38.1 | 39.5 | 55.2 | 33.9 | 48.6 | 59.3 |
| Repeated with other settings | 41.2 | 38.1 | 59.4 | 33.7 | 47.4 | 60.5 |

As a test, six supercells were drawn from the harmonic phonons' own distribution of displacements, with zero-point motion. This is the rms force that the harmonic constants miss in them, as a share of the whole, at the first of 100, 300 and 600 K where it passes 40%. The test's supercell is smaller than the phonons', and has harmonic constants of its own. A large share need not shift an element's mean frequency much.

| T (K) | All atoms of S2 | Br | Rb | Sb |
| --- | --- | --- | --- | --- |
| 300 | 40% | 43% | 51% | 31% |

No bar covers anharmonicity beyond the quasi-harmonic level or the functional's error. In S2 40% of the rms force at 300 K isn't harmonic, so its values at that temperature and above are rough. No separate long-range electric term is added to the phonons, so the splitting of longitudinal from transverse optical modes is missing at Γ and rough near it. Values above room temperature assume that the phase survives.

## Thermal conductivity of the lattice of polymorph S2

The phonons here are calculated in the learned interatomic potential that was used for the structure search.

Phonons carry heat in two ways. Each mode travels as a particle until it is scattered, which gives κ = Σ c·v·v·τ/V from its heat capacity c, group velocity v and lifetime τ. Where branches lie closer together than their widths, heat also passes between them like a wave. That second part, the coherence, comes from the terms of the Green–Kubo formula that join two different branches at one wave vector, each weighted by a Lorentzian of their difference in frequency with the sum of their widths. It is negligible in simple crystals, but its share grows with temperature, and it can dominate in large or soft cells. Both need the modes' widths, and so the cubic part of the energy.

### Polymorph S2

The structure (36 atoms in the primitive cell) is at rest in the potential, and its harmonic constants come from a supercell of 1152 atoms.

#### How anharmonic it is

Six supercells were drawn at each temperature from the harmonic phonons' own distribution of displacements, with zero-point motion and without modes under 0.3 THz. The measure is the rms of the force that the harmonic constants miss, over the rms of the whole force. The test's supercell is smaller than the phonons', and has harmonic constants of its own. Perturbation theory is taken here to be rough where that passes 0.4.

| T (K) | All atoms | Br | Rb | Sb |
| --- | --- | --- | --- | --- |
| 100 | 0.206 | 0.231 | 0.293 | 0.156 |
| 300 | 0.400 | 0.434 | 0.510 | 0.308 |
| 600 | 0.558 | 0.582 | 0.742 | 0.423 |

#### Third-order force constants

Each atom of the primitive cell was moved by ±0.03 Å along each axis, together with each atom within 6.87 Å of it, in a supercell of 144 atoms. That took 52,632 supercells. From the force F on a third atom, Φ = −[F(+,+) − F(+,−) − F(−,+) + F(−,−)]/(4h²), where h is the step. The constants were kept for the 28,536 ordered sets of three atoms, the first in the primitive cell, that all lie within that range of one another. They should not depend on the order of the three, and averaging over the orders changed them by 0.69%. They should also sum to zero over any one atom, since moving the whole crystal costs nothing. The cut-off breaks that rule slightly, and restoring it changed them by 0.89%.

#### Widths

A mode decays into two others, or merges with one, at a rate given by the golden rule, and its width is that rate over 2π. The sum runs over a mesh of 150 wave vectors, of which 76 are distinct, with tetrahedra for the conservation of energy. Natural isotopes add a width that doesn't depend on temperature. Widths here are full widths in THz, and a lifetime is τ = 1/(2π × width). These are the optical modes at Γ. The rule fails for a mode that is wider than its frequency, and overstates the isotopes' width in a flat branch. No separate long-range electric term is added to the phonons, so the splitting of longitudinal from transverse optical modes is missing at Γ and rough near it.

| Mode | THz | Width at 100 K | 300 K | 600 K | From isotopes | Lifetime at 300 K (ps) |
| --- | --- | --- | --- | --- | --- | --- |
| 4 | 0.47 | 0.0410 | 0.1256 | 0.2516 | 0.0000 | 1.27 |
| 5 | 0.51 | 0.0424 | 0.1302 | 0.2610 | 0.0000 | 1.22 |
| 6 | 0.59 | 0.0345 | 0.1058 | 0.2120 | 0.0000 | 1.50 |
| 7 | 0.69 | 0.0347 | 0.1068 | 0.2142 | 0.0001 | 1.49 |
| 8 | 0.71 | 0.0477 | 0.1460 | 0.2926 | 0.0001 | 1.09 |
| 9 | 0.73 | 0.0380 | 0.1169 | 0.2344 | 0.0000 | 1.36 |
| 10 | 0.83 | 0.0324 | 0.1002 | 0.2010 | 0.0000 | 1.59 |
| 11 | 0.86 | 0.0307 | 0.0946 | 0.1898 | 0.0001 | 1.68 |
| 12 | 0.90 | 0.0524 | 0.1610 | 0.3227 | 0.0001 | 0.988 |
| 13 | 0.93 | 0.0486 | 0.1496 | 0.2998 | 0.0001 | 1.06 |
| 14 | 0.98 | 0.0507 | 0.1560 | 0.3127 | 0.0001 | 1.02 |
| 15 | 1.01 | 0.0455 | 0.1393 | 0.2791 | 0.0001 | 1.14 |
| 16 | 1.05 | 0.0518 | 0.1581 | 0.3168 | 0.0002 | 1.01 |
| 17 | 1.07 | 0.0496 | 0.1525 | 0.3057 | 0.0000 | 1.04 |
| 18 | 1.10 | 0.0625 | 0.1915 | 0.3838 | 0.0002 | 0.830 |
| 19 | 1.12 | 0.0517 | 0.1584 | 0.3175 | 0.0001 | 1.00 |
| 20 | 1.15 | 0.0498 | 0.1524 | 0.3053 | 0.0001 | 1.04 |
| 21 | 1.17 | 0.0525 | 0.1605 | 0.3216 | 0.0002 | 0.990 |
| 22 | 1.21 | 0.0579 | 0.1769 | 0.3544 | 0.0001 | 0.899 |
| 23 | 1.22 | 0.0574 | 0.1768 | 0.3545 | 0.0002 | 0.899 |
| 24 | 1.25 | 0.0583 | 0.1775 | 0.3556 | 0.0002 | 0.896 |
| 25 | 1.27 | 0.0566 | 0.1732 | 0.3472 | 0.0001 | 0.919 |
| 26 | 1.33 | 0.0526 | 0.1627 | 0.3264 | 0.0001 | 0.978 |
| 27 | 1.34 | 0.0632 | 0.1930 | 0.3866 | 0.0001 | 0.824 |
| 28 | 1.40 | 0.0603 | 0.1843 | 0.3694 | 0.0003 | 0.862 |
| 29 | 1.45 | 0.0712 | 0.2172 | 0.4350 | 0.0003 | 0.732 |
| 30 | 1.47 | 0.0650 | 0.1983 | 0.3974 | 0.0004 | 0.801 |
| 31 | 1.50 | 0.0563 | 0.1716 | 0.3437 | 0.0003 | 0.926 |
| 32 | 1.52 | 0.0620 | 0.1891 | 0.3788 | 0.0003 | 0.841 |
| 33 | 1.55 | 0.0640 | 0.1956 | 0.3918 | 0.0005 | 0.812 |
| 34 | 1.55 | 0.0761 | 0.2309 | 0.4623 | 0.0005 | 0.688 |
| 35 | 1.59 | 0.0766 | 0.2331 | 0.4668 | 0.0003 | 0.682 |
| 36 | 1.64 | 0.0722 | 0.2200 | 0.4406 | 0.0014 | 0.719 |
| 37 | 1.67 | 0.0693 | 0.2105 | 0.4215 | 0.0012 | 0.752 |
| 38 | 1.73 | 0.0875 | 0.2660 | 0.5327 | 0.0004 | 0.597 |
| 39 | 1.75 | 0.0632 | 0.1929 | 0.3865 | 0.0005 | 0.823 |
| 40 | 1.77 | 0.0945 | 0.2853 | 0.5711 | 0.0014 | 0.555 |
| 41 | 1.80 | 0.0853 | 0.2577 | 0.5159 | 0.0012 | 0.615 |
| 42 | 1.82 | 0.0761 | 0.2303 | 0.4610 | 0.0004 | 0.690 |
| 43 | 1.90 | 0.0779 | 0.2387 | 0.4785 | 0.0026 | 0.660 |
| 44 | 1.91 | 0.0873 | 0.2645 | 0.5297 | 0.0011 | 0.599 |
| 45 | 1.97 | 0.0788 | 0.2372 | 0.4746 | 0.0005 | 0.670 |
| 46 | 2.05 | 0.0742 | 0.2230 | 0.4461 | 0.0051 | 0.698 |
| 47 | 2.10 | 0.0933 | 0.2802 | 0.5605 | 0.0046 | 0.559 |
| 48 | 2.17 | 0.0681 | 0.2037 | 0.4074 | 0.0033 | 0.769 |
| 49 | 2.21 | 0.0687 | 0.2059 | 0.4118 | 0.0065 | 0.749 |
| 50 | 2.25 | 0.0661 | 0.1986 | 0.3974 | 0.0033 | 0.788 |
| 51 | 2.30 | 0.0632 | 0.1885 | 0.3768 | 0.0000 | 0.844 |
| 52 | 2.36 | 0.1017 | 0.3028 | 0.6053 | 0.0047 | 0.517 |
| 53 | 2.43 | 0.0845 | 0.2520 | 0.5037 | 0.0002 | 0.631 |
| 54 | 2.44 | 0.0646 | 0.1928 | 0.3856 | 0.0072 | 0.796 |
| 55 | 2.47 | 0.0852 | 0.2537 | 0.5071 | 0.0036 | 0.618 |
| 56 | 2.48 | 0.0729 | 0.2178 | 0.4354 | 0.0032 | 0.720 |
| 57 | 2.54 | 0.0723 | 0.2143 | 0.4280 | 0.0019 | 0.736 |
| 58 | 2.55 | 0.0963 | 0.2874 | 0.5747 | 0.0020 | 0.550 |
| 59 | 2.60 | 0.1004 | 0.2954 | 0.5898 | 0.0000 | 0.539 |
| 60 | 2.67 | 0.0848 | 0.2528 | 0.5053 | 0.0000 | 0.630 |
| 61 | 2.74 | 0.0831 | 0.2443 | 0.4877 | 0.0239 | 0.593 |
| 62 | 2.78 | 0.0623 | 0.1837 | 0.3667 | 0.0292 | 0.748 |
| 63 | 3.10 | 0.0424 | 0.1237 | 0.2468 | 0.0086 | 1.20 |
| 64 | 3.14 | 0.0467 | 0.1363 | 0.2718 | 0.0149 | 1.05 |
| 65 | 3.15 | 0.0334 | 0.0972 | 0.1938 | 0.0041 | 1.57 |
| 66 | 3.19 | 0.0396 | 0.1156 | 0.2306 | 0.0143 | 1.23 |
| 67 | 3.23 | 0.0479 | 0.1393 | 0.2778 | 0.0012 | 1.13 |
| 68 | 3.23 | 0.0511 | 0.1485 | 0.2961 | 0.0100 | 1.00 |
| 69 | 3.27 | 0.0522 | 0.1513 | 0.3016 | 0.0243 | 0.907 |
| 70 | 3.30 | 0.0461 | 0.1337 | 0.2666 | 0.0000 | 1.19 |
| 71 | 3.32 | 0.0627 | 0.1817 | 0.3621 | 0.0089 | 0.835 |
| 72 | 3.34 | 0.0584 | 0.1694 | 0.3378 | 0.0000 | 0.939 |
| 73 | 3.41 | 0.0506 | 0.1470 | 0.2931 | 0.0000 | 1.08 |
| 74 | 3.53 | 0.0401 | 0.1155 | 0.2300 | 0.0274 | 1.11 |
| 75 | 3.58 | 0.0322 | 0.0930 | 0.1854 | 0.0000 | 1.71 |
| 76 | 3.61 | 0.0259 | 0.0750 | 0.1495 | 0.0000 | 2.12 |
| 77 | 3.66 | 0.0322 | 0.0928 | 0.1850 | 0.0102 | 1.54 |
| 78 | 3.70 | 0.0367 | 0.1057 | 0.2105 | 0.0019 | 1.48 |
| 79 | 3.74 | 0.0309 | 0.0888 | 0.1769 | 0.0041 | 1.71 |
| 80 | 3.74 | 0.0414 | 0.1189 | 0.2367 | 0.0041 | 1.29 |
| 81 | 3.79 | 0.0239 | 0.0699 | 0.1396 | 0.0024 | 2.20 |
| 82 | 3.84 | 0.0501 | 0.1439 | 0.2866 | 0.0031 | 1.08 |
| 83 | 5.05 | 0.0146 | 0.0447 | 0.0896 | 0.1388 | 0.867 |
| 84 | 5.16 | 0.0158 | 0.0493 | 0.0992 | 0.0000 | 3.23 |
| 85 | 5.24 | 0.0257 | 0.0810 | 0.1632 | 0.0130 | 1.69 |
| 86 | 5.29 | 0.0192 | 0.0624 | 0.1260 | 0.0073 | 2.29 |
| 87 | 5.33 | 0.0145 | 0.0468 | 0.0944 | 0.0065 | 2.99 |
| 88 | 5.38 | 0.0210 | 0.0658 | 0.1323 | 0.0016 | 2.36 |
| 89 | 5.93 | 0.0135 | 0.0407 | 0.0815 | 0.0018 | 3.75 |
| 90 | 5.96 | 0.0171 | 0.0515 | 0.1032 | 0.0782 | 1.23 |
| 91 | 6.02 | 0.0178 | 0.0532 | 0.1064 | 0.1984 | 0.633 |
| 92 | 6.63 | 0.0121 | 0.0374 | 0.0752 | 0.0356 | 2.18 |
| 93 | 6.90 | 0.0117 | 0.0349 | 0.0698 | 0.0000 | 4.56 |
| 94 | 6.97 | 0.0243 | 0.0685 | 0.1363 | 0.0051 | 2.16 |
| 95 | 7.00 | 0.0162 | 0.0448 | 0.0888 | 0.0113 | 2.84 |
| 96 | 7.12 | 0.0130 | 0.0360 | 0.0714 | 0.0161 | 3.05 |
| 97 | 7.15 | 0.0150 | 0.0417 | 0.0827 | 0.0070 | 3.27 |
| 98 | 7.21 | 0.0188 | 0.0514 | 0.1017 | 0.0021 | 2.98 |
| 99 | 7.24 | 0.0087 | 0.0258 | 0.0516 | 0.0100 | 4.45 |
| 100 | 7.29 | 0.0154 | 0.0429 | 0.0850 | 0.0057 | 3.28 |
| 101 | 7.42 | 0.0125 | 0.0339 | 0.0671 | 0.0077 | 3.82 |
| 102 | 7.56 | 0.0111 | 0.0304 | 0.0602 | 0.0001 | 5.21 |
| 103 | 7.68 | 0.0141 | 0.0393 | 0.0779 | 0.0337 | 2.18 |
| 104 | 7.73 | 0.0243 | 0.0629 | 0.1238 | 0.0253 | 1.80 |
| 105 | 7.78 | 0.0216 | 0.0556 | 0.1094 | 0.0058 | 2.59 |
| 106 | 7.87 | 0.0257 | 0.0679 | 0.1339 | 0.0098 | 2.05 |
| 107 | 9.19 | 0.0059 | 0.0149 | 0.0292 | the rule fails | none |
| 108 | 9.40 | 0.0023 | 0.0058 | 0.0113 | the rule fails | none |

Over the whole mesh at 300 K, with the branches numbered by frequency and the means weighted by heat capacity:

| Branch | Mean THz | Heat capacity (kJ/(m³ K)) | Mean speed (km/s) | Mean width (THz) | Particle conductivity (mW/(m K)) |
| --- | --- | --- | --- | --- | --- |
| 1 | 0.36 | 11.0 | 0.587 | 0.0625 | 8.5 |
| 2 | 0.42 | 11.0 | 0.578 | 0.0589 | 9.3 |
| 3 | 0.50 | 11.0 | 0.448 | 0.0839 | 5.7 |
| 4 | 0.55 | 11.1 | 0.287 | 0.0944 | 0.7 |
| 5 | 0.60 | 11.1 | 0.269 | 0.0983 | 0.7 |
| 6 | 0.64 | 11.1 | 0.277 | 0.1041 | 0.6 |
| 7 | 0.68 | 11.1 | 0.245 | 0.1042 | 0.5 |
| 8 | 0.72 | 11.1 | 0.236 | 0.1127 | 0.4 |
| 9 | 0.76 | 11.1 | 0.196 | 0.1089 | 0.3 |
| 10 | 0.81 | 11.1 | 0.223 | 0.1131 | 0.3 |
| 11 | 0.85 | 11.1 | 0.217 | 0.1239 | 0.3 |
| 12 | 0.89 | 11.1 | 0.179 | 0.1372 | 0.2 |
| 13 | 0.93 | 11.1 | 0.183 | 0.1355 | 0.2 |
| 14 | 0.96 | 11.1 | 0.166 | 0.1376 | 0.1 |
| 15 | 0.99 | 11.1 | 0.161 | 0.1459 | 0.1 |
| 16 | 1.02 | 11.1 | 0.200 | 0.1429 | 0.2 |
| 17 | 1.06 | 11.1 | 0.167 | 0.1455 | 0.1 |
| 18 | 1.09 | 11.1 | 0.154 | 0.1574 | 0.1 |
| 19 | 1.11 | 11.1 | 0.153 | 0.1641 | 0.1 |
| 20 | 1.14 | 11.1 | 0.152 | 0.1696 | 0.1 |
| 21 | 1.17 | 11.1 | 0.157 | 0.1654 | 0.1 |
| 22 | 1.19 | 11.1 | 0.138 | 0.1786 | 0.1 |
| 23 | 1.22 | 11.1 | 0.166 | 0.1706 | 0.1 |
| 24 | 1.25 | 11.1 | 0.167 | 0.1654 | 0.1 |
| 25 | 1.29 | 11.1 | 0.149 | 0.1738 | 0.1 |
| 26 | 1.32 | 11.1 | 0.133 | 0.1833 | 0.1 |
| 27 | 1.36 | 11.1 | 0.168 | 0.1836 | 0.1 |
| 28 | 1.39 | 11.1 | 0.143 | 0.1887 | 0.1 |
| 29 | 1.42 | 11.1 | 0.149 | 0.1798 | 0.1 |
| 30 | 1.46 | 11.1 | 0.147 | 0.2014 | 0.1 |
| 31 | 1.48 | 11.1 | 0.138 | 0.2047 | 0.1 |
| 32 | 1.51 | 11.1 | 0.137 | 0.2047 | 0.1 |
| 33 | 1.55 | 11.1 | 0.160 | 0.2110 | 0.1 |
| 34 | 1.58 | 11.1 | 0.151 | 0.2214 | 0.1 |
| 35 | 1.61 | 11.1 | 0.116 | 0.2271 | 0.0 |
| 36 | 1.64 | 11.1 | 0.118 | 0.2338 | 0.0 |
| 37 | 1.67 | 11.1 | 0.110 | 0.2484 | 0.0 |
| 38 | 1.70 | 11.1 | 0.119 | 0.2498 | 0.0 |
| 39 | 1.74 | 11.1 | 0.148 | 0.2495 | 0.1 |
| 40 | 1.78 | 11.1 | 0.120 | 0.2632 | 0.0 |
| 41 | 1.81 | 11.0 | 0.113 | 0.2573 | 0.0 |
| 42 | 1.86 | 11.0 | 0.140 | 0.2513 | 0.1 |
| 43 | 1.91 | 11.0 | 0.125 | 0.2336 | 0.1 |
| 44 | 1.94 | 11.0 | 0.124 | 0.2531 | 0.0 |
| 45 | 2.00 | 11.0 | 0.091 | 0.2551 | 0.0 |
| 46 | 2.05 | 11.0 | 0.063 | 0.2396 | 0.0 |
| 47 | 2.10 | 11.0 | 0.073 | 0.3001 | 0.0 |
| 48 | 2.15 | 11.0 | 0.104 | 0.1994 | 0.0 |
| 49 | 2.22 | 11.0 | 0.063 | 0.2130 | 0.0 |
| 50 | 2.26 | 11.0 | 0.051 | 0.2305 | 0.0 |
| 51 | 2.33 | 11.0 | 0.069 | 0.2207 | 0.0 |
| 52 | 2.35 | 11.0 | 0.058 | 0.2475 | 0.0 |
| 53 | 2.42 | 11.0 | 0.062 | 0.2204 | 0.0 |
| 54 | 2.44 | 11.0 | 0.042 | 0.2425 | 0.0 |
| 55 | 2.46 | 11.0 | 0.056 | 0.2415 | 0.0 |
| 56 | 2.47 | 11.0 | 0.059 | 0.2285 | 0.0 |
| 57 | 2.51 | 11.0 | 0.087 | 0.2376 | 0.0 |
| 58 | 2.55 | 11.0 | 0.076 | 0.2444 | 0.0 |
| 59 | 2.61 | 11.0 | 0.031 | 0.3110 | 0.0 |
| 60 | 2.69 | 11.0 | 0.065 | 0.2664 | 0.0 |
| 61 | 2.73 | 10.9 | 0.044 | 0.2695 | 0.0 |
| 62 | 2.78 | 10.9 | 0.039 | 0.2113 | 0.0 |
| 63 | 3.11 | 10.9 | 0.030 | 0.1620 | 0.0 |
| 64 | 3.14 | 10.9 | 0.034 | 0.1222 | 0.0 |
| 65 | 3.16 | 10.9 | 0.034 | 0.1257 | 0.0 |
| 66 | 3.19 | 10.9 | 0.046 | 0.1333 | 0.0 |
| 67 | 3.21 | 10.9 | 0.048 | 0.1344 | 0.0 |
| 68 | 3.23 | 10.9 | 0.036 | 0.1410 | 0.0 |
| 69 | 3.27 | 10.9 | 0.036 | 0.1542 | 0.0 |
| 70 | 3.29 | 10.9 | 0.039 | 0.1717 | 0.0 |
| 71 | 3.33 | 10.9 | 0.033 | 0.1746 | 0.0 |
| 72 | 3.34 | 10.9 | 0.025 | 0.1949 | 0.0 |
| 73 | 3.43 | 10.8 | 0.056 | 0.1579 | 0.0 |
| 74 | 3.53 | 10.8 | 0.038 | 0.1339 | 0.0 |
| 75 | 3.59 | 10.8 | 0.049 | 0.0873 | 0.0 |
| 76 | 3.64 | 10.8 | 0.082 | 0.0856 | 0.1 |
| 77 | 3.67 | 10.8 | 0.072 | 0.0974 | 0.0 |
| 78 | 3.71 | 10.8 | 0.094 | 0.1044 | 0.1 |
| 79 | 3.74 | 10.8 | 0.103 | 0.1053 | 0.1 |
| 80 | 3.76 | 10.8 | 0.093 | 0.1184 | 0.1 |
| 81 | 3.80 | 10.8 | 0.115 | 0.1151 | 0.1 |
| 82 | 3.83 | 10.8 | 0.186 | 0.1290 | 0.2 |
| 83 | 5.05 | 10.5 | 0.033 | 0.1456 | 0.0 |
| 84 | 5.17 | 10.5 | 0.063 | 0.0795 | 0.0 |
| 85 | 5.21 | 10.5 | 0.133 | 0.0656 | 0.2 |
| 86 | 5.29 | 10.5 | 0.191 | 0.0729 | 0.3 |
| 87 | 5.33 | 10.5 | 0.163 | 0.0704 | 0.3 |
| 88 | 5.40 | 10.5 | 0.142 | 0.0808 | 0.2 |
| 89 | 5.94 | 10.3 | 0.030 | 0.1337 | 0.0 |
| 90 | 5.96 | 10.3 | 0.028 | 0.1334 | 0.0 |
| 91 | 6.02 | 10.3 | 0.024 | 0.2619 | 0.0 |
| 92 | 6.64 | 10.1 | 0.198 | 0.0674 | 0.4 |
| 93 | 6.94 | 10.1 | 0.141 | 0.0647 | 0.2 |
| 94 | 7.00 | 10.0 | 0.123 | 0.0739 | 0.1 |
| 95 | 7.06 | 10.0 | 0.182 | 0.0599 | 0.4 |
| 96 | 7.13 | 10.0 | 0.131 | 0.0553 | 0.2 |
| 97 | 7.18 | 10.0 | 0.148 | 0.0527 | 0.3 |
| 98 | 7.23 | 10.0 | 0.121 | 0.0580 | 0.2 |
| 99 | 7.28 | 9.9 | 0.200 | 0.0561 | 0.5 |
| 100 | 7.36 | 9.9 | 0.243 | 0.0498 | 0.9 |
| 101 | 7.47 | 9.9 | 0.347 | 0.0440 | 2.1 |
| 102 | 7.60 | 9.8 | 0.165 | 0.0645 | 0.4 |
| 103 | 7.69 | 9.8 | 0.135 | 0.0798 | 0.2 |
| 104 | 7.74 | 9.8 | 0.174 | 0.0733 | 0.3 |
| 105 | 7.82 | 9.8 | 0.246 | 0.0579 | 0.7 |
| 106 | 7.89 | 9.8 | 0.413 | 0.0456 | 3.0 |
| 107 | 9.19 | 9.3 | 0.029 | the rule fails | 0.0 |
| 108 | 9.41 | 9.2 | 0.008 | the rule fails | 0.0 |

The heat capacity comes to 1.16 MJ/(m³ K), and the last column to 0.0422 W/(m K). The mean mode moves at 0.14 km/s and has a width of 0.18 THz, against a mean spacing between branches of 9.41/108 = 0.087 THz. Weighted by the particle conductivity, the median speed is 0.79 km/s, the median lifetime 3.9 ps and the median mean free path 3.3 nm.

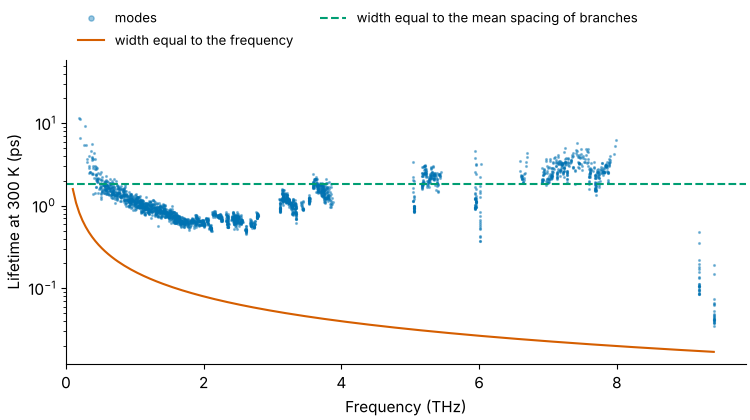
The lifetimes at 300 K of 2,500 modes of S2, picked at random from the mesh's distinct wave vectors. Modes below the dashed line overlap their neighbours, as do some above it where branches crowd. Below the solid line a mode would hardly oscillate, and none of those drawn lies there. The short lifetimes in flat branches from 9.2 THz up are probably artefacts of the rule for isotopes, which fails there.

#### The conductivity

Conductivities are in W/(m K). x, y and z are the Cartesian axes in which the conventional cell's unit vectors are a = (1.000, 0.000, 0.000), b = (0.336, 0.942, 0.000), c = (0.313, 0.330, 0.891).

| T (K) | xx | yy | zz | yz | xz | xy | Mean as particles | Mean between branches | Mean in total | Width ÷ frequency, capped at 100%, mean by heat capacity |
| --- | --- | --- | --- | --- | --- | --- | --- | --- | --- | --- |
| 50 | 0.247 | 0.264 | 0.258 | 0.020 | −0.013 | −0.002 | 0.198 | 0.058 | 0.256 | 1.9% |
| 100 | 0.194 | 0.195 | 0.188 | 0.004 | −0.011 | 0.009 | 0.105 | 0.087 | 0.192 | 3.2% |
| 150 | 0.181 | 0.179 | 0.173 | −0.001 | −0.011 | 0.013 | 0.076 | 0.101 | 0.177 | 4.5% |
| 200 | 0.174 | 0.170 | 0.165 | −0.004 | −0.011 | 0.014 | 0.060 | 0.110 | 0.170 | 5.8% |
| 300 | 0.168 | 0.162 | 0.158 | −0.005 | −0.012 | 0.016 | 0.042 | 0.121 | 0.163 | 8.6% |
| 400 | 0.166 | 0.159 | 0.155 | −0.006 | −0.012 | 0.016 | 0.032 | 0.128 | 0.160 | 11.3% |
| 500 | 0.166 | 0.158 | 0.154 | −0.006 | −0.013 | 0.017 | 0.026 | 0.133 | 0.159 | 14.1% |
| 600 | 0.166 | 0.158 | 0.155 | −0.006 | −0.013 | 0.017 | 0.022 | 0.137 | 0.159 | 16.8% |
| 750 | 0.167 | 0.158 | 0.156 | −0.006 | −0.014 | 0.017 | 0.018 | 0.143 | 0.161 | 21.0% |
| 900 | 0.169 | 0.160 | 0.158 | −0.007 | −0.014 | 0.017 | 0.015 | 0.147 | 0.162 | 25.2% |

At 300 K the principal values are 0.147, 0.154 and 0.187, and the terms between branches give 74% of the mean. From 300 to 600 K the mean goes as T to the power −0.03, where particles with a classical heat capacity would give −1. The value at 50 K hangs on few modes, and is the least sure.

With the heat capacity C, the mean conductivity gives the diffusivity κ/C, which sets how fast a change of temperature spreads, and the effusivity √(κC), which sets how much heat a surface takes up.

| T (K) | κ (W/(m K)) | C (MJ/(m³ K)) | Diffusivity (mm²/s) | Effusivity (W √s/(m² K)) |
| --- | --- | --- | --- | --- |
| 100 | 0.192 | 0.960 | 0.200 | 430 |
| 300 | 0.163 | 1.16 | 0.140 | 440 |
| 600 | 0.159 | 1.19 | 0.134 | 440 |

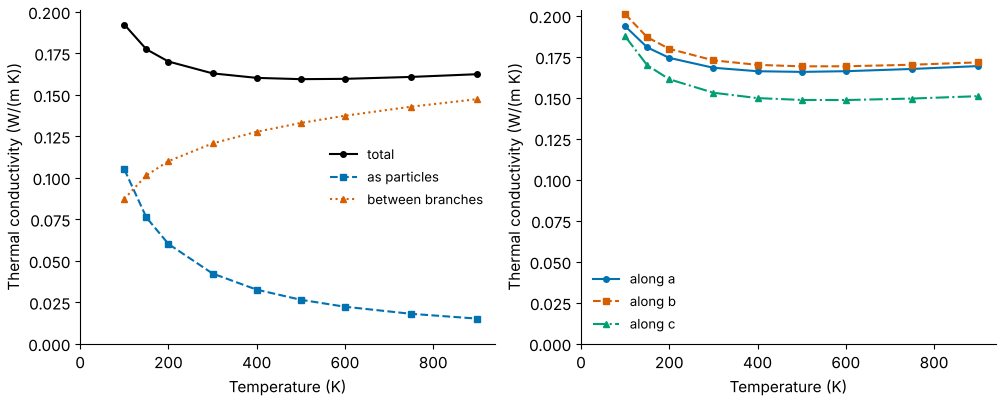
The lattice's thermal conductivity of S2, from the first run (on a mesh, with Lorentzian lines), as the mean over directions with its two parts (left), and in total along the conventional cell's axes (right).

#### Which phonons carry it

| Frequency (THz) | Particle conductivity at 300 K (mW/(m K)) |
| --- | --- |
| 0.00 to 0.47 | 22.5 |
| 0.47 to 0.94 | 5.1 |
| 0.94 to 1.41 | 1.8 |
| 1.41 to 1.88 | 0.8 |
| 1.88 to 2.35 | 0.2 |
| 2.35 to 2.82 | 0.1 |
| 2.82 to 3.29 | 0.1 |
| 3.29 to 3.76 | 0.3 |
| 3.76 to 4.23 | 0.3 |
| 4.23 to 4.71 | 0.0 |
| 4.71 to 5.18 | 0.0 |
| 5.18 to 5.65 | 1.1 |
| 5.65 to 6.12 | 0.0 |
| 6.12 to 6.59 | 0.0 |
| 6.59 to 7.06 | 1.0 |
| 7.06 to 7.53 | 4.0 |
| 7.53 to 8.00 | 4.8 |
| 8.00 to 8.47 | 0.2 |
| 8.47 to 8.94 | 0.0 |
| 8.94 to 9.41 | 0.0 |

| Mean free path up to (nm) | Share of the particle conductivity |
| --- | --- |
| 0.060 | 0.5% |
| 0.12 | 2.2% |
| 0.24 | 7.1% |
| 0.48 | 15.5% |
| 0.96 | 29.3% |
| 1.9 | 40.8% |
| 3.9 | 56.8% |
| 7.7 | 70.3% |
| 15 | 95.3% |

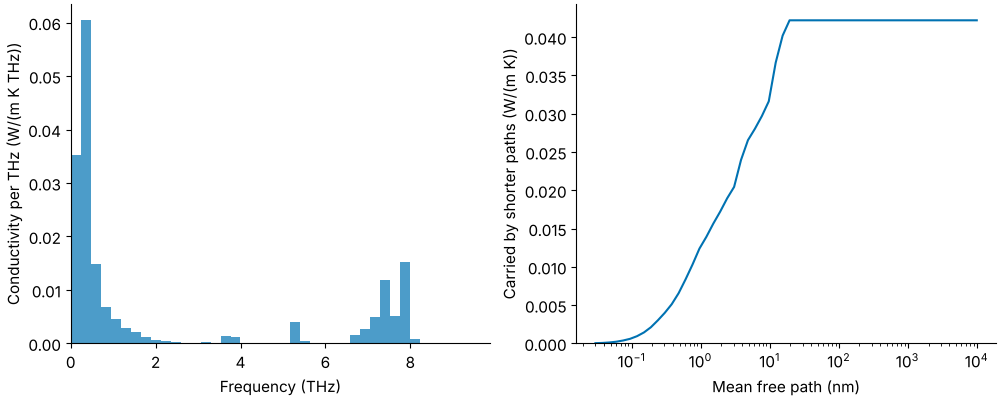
Which phonons of S2 carry the particle part of the conductivity at 300 K, by frequency (left) and accumulated over mean free path (right). Half of it comes from under 0.4 THz, and half from paths shorter than 3.3 nm.

Walls a distance L apart add a rate of about v/L to each mode. This is the mean conductivity with them, taking the terms between branches as unchanged, beside that of an isotopically pure crystal.

| T (K) | Large crystal | L = 10 nm | L = 30 nm | L = 100 nm | L = 1,000 nm | No isotopes |
| --- | --- | --- | --- | --- | --- | --- |
| 100 | 0.192 | 0.140 | 0.160 | 0.178 | 0.190 | 0.199 |
| 300 | 0.163 | 0.151 | 0.157 | 0.161 | 0.163 | 0.165 |
| 600 | 0.159 | 0.156 | 0.158 | 0.159 | 0.159 | 0.160 |

#### Convergence

At 300 K, as means over directions in W/(m K):

| Run | Wave vectors | Range of the constants (Å) | As particles | Between branches | Total |
| --- | --- | --- | --- | --- | --- |
| Main | 150 | 6.87 | 0.042 | 0.121 | 0.163 |
| Coarser mesh | 60 | 6.87 | 0.036 | 0.120 | 0.156 |
| Coarser mesh and shorter range | 60 | 5.64 | 0.037 | 0.120 | 0.157 |

The runs' differences give an error bar on the mean at 300 K. Where the finer mesh gives more, what a mesh misses is taken to go as its spacing.

| Source | Arithmetic | Change (W/(m K)) |
| --- | --- | --- |
| Mesh, carried on to an endless one | (0.163 − 0.156)/(∛(150/60) − 1) | 0.020 |
| Range of the constants | 0.157 − 0.156 | 0.001 |

The root of the sum of their squares is 0.020 W/(m K).

A finite mesh misses the longest sound waves, and relaxation times treat collisions that keep the crystal momentum as if they resisted the flow. Both tend to make the value too low, and leaving out four-phonon scattering and defects makes it too high.

### The polymorph's values

At 300 K the mean is 0.163 ± 0.020 W/(m K). That bar is the mean's alone, and covers the mesh and the range of the third-order constants, but those constants weren't tested against DFT for S2. It doesn't cover the harmonic supercell's size, four-phonon scattering, the shift of frequencies with temperature or defects, which may matter more.

At 300 K S2 conducts 0.168, 0.173 and 0.153 W/(m K) along its conventional axes a, b and c. Half of its particle part comes from mean free paths under 3.3 nm, and grains of 30 nm would bring the mean down to 0.157 W/(m K).

The formula for the coherence counts beating within one layer, chain or molecular unit as flow, even where no force joins that unit to the next. So it can overstate the conductivity across weak bonds, and with it the mean, which the bar doesn't cover. In S2 the modes' widths at 300 K average 9% of their frequencies, counting none as over 100%, and modes wider than their frequency hold 0.0% of the heat capacity. The theory takes the widths to be small, so the value is far rougher than its bar. In S2 40% of the rms force at 300 K isn't harmonic, so its values at that temperature and above are rough. No separate long-range electric term is added to the phonons, so the splitting of longitudinal from transverse optical modes is missing at Γ and rough near it. The values are for a perfect crystal, and assume that the phase survives at each temperature.

The terms between branches here have Lorentzian lines, which overstate the pairs of modes that lie far apart in frequency. A rough test took the modes as damped oscillators instead, with 16 wave vectors, a small supercell and the widths found before. At 300 K it lowers the mean conductivity of S2 by 8%, or 9% in the worst direction. So the values with Lorentzians are probably too high by about that much, which their bars don't cover.

## Inelastic neutron scattering of polymorph S2

The phonons here are calculated in the learned interatomic potential that was used for the structure search.

A neutron that creates a phonon loses that phonon's energy, so the scattering at each momentum transfer Q maps the spectrum. For one mode of angular frequency ω and eigenvector e, the strength is |Σ b·exp(−Q·U·Q/2)·(Q·e)/√m|²·(n + 1)·ħ/(2ω). Σ runs over the primitive cell's N atoms, b is the natural element's coherent scattering length in pymatgen's table, U the atom's mean square displacement, m its mass and n the mode's occupation. The dynamical matrix is taken at Q with the atoms' positions in its phases, so e already holds the phase factor through which the atoms interfere. S(Q, E) is the sum of the strengths in an energy bin, averaged over the directions of Q, and divided by N and by the bin's width. Modes under 0.1 THz are left out.

### Polymorph S2

The phonons are the learned potential's, from a supercell of 1152 atoms. In each of 40 shells of Q, 0.25 1/Å thick, 100 vectors were drawn at random. The table gives S(Q, E) in thousandths of fm² per meV and atom, averaged over ranges of Q in 1/Å. Empty rows are skipped. Below the optical modes the scattering comes from few of the vectors, and is the least sure. Warming fills the low modes, but its thermal factor also weakens every one-phonon line, so the warm spectrum can lie under the cold one at high energies.

| Energy (meV) | 20 K, Q 0 to 2 | 20 K, Q 2 to 4 | 20 K, Q 4 to 6 | 20 K, Q 6 to 8 | 20 K, Q 8 to 10 | 300 K, Q 2 to 10 |
| --- | --- | --- | --- | --- | --- | --- |
| 0.0 to 1.0 | 3.8 | 61.9 | 121.6 | 207.8 | 547.2 | 502.9 |
| 1.0 to 2.0 | 13.9 | 198.5 | 457.8 | 871.0 | 1208.7 | 1201.2 |
| 2.0 to 3.0 | 27.0 | 287.0 | 661.7 | 1095.9 | 1551.8 | 1264.2 |
| 3.0 to 4.0 | 21.4 | 186.5 | 484.9 | 786.3 | 1092.0 | 761.4 |
| 4.0 to 5.1 | 25.3 | 196.9 | 475.2 | 815.7 | 1128.7 | 662.3 |
| 5.1 to 6.1 | 17.7 | 134.1 | 327.4 | 561.4 | 787.2 | 394.1 |
| 6.1 to 7.1 | 16.1 | 118.4 | 294.4 | 484.3 | 705.5 | 296.4 |
| 7.1 to 8.1 | 11.9 | 77.1 | 196.5 | 330.6 | 467.6 | 181.9 |
| 8.1 to 9.1 | 6.4 | 51.6 | 121.0 | 224.9 | 298.7 | 110.6 |
| 9.1 to 10.1 | 8.3 | 61.5 | 153.5 | 265.1 | 391.5 | 124.0 |
| 10.1 to 11.1 | 7.1 | 48.5 | 124.4 | 219.0 | 322.3 | 95.2 |
| 11.1 to 12.1 | 3.0 | 20.4 | 52.7 | 88.7 | 123.1 | 30.5 |
| 12.1 to 13.2 | 3.4 | 22.4 | 54.4 | 98.1 | 128.1 | 33.7 |
| 13.2 to 14.2 | 8.5 | 48.8 | 122.0 | 226.4 | 329.7 | 84.3 |
| 14.2 to 15.2 | 3.2 | 27.8 | 64.9 | 117.3 | 160.4 | 48.3 |
| 15.2 to 16.2 | 3.4 | 28.7 | 76.1 | 136.1 | 188.9 | 55.8 |
| 20.2 to 21.2 | 0.7 | 4.6 | 12.7 | 21.2 | 31.9 | 7.6 |
| 21.2 to 22.3 | 2.4 | 19.5 | 49.0 | 80.8 | 125.4 | 31.0 |
| 22.3 to 23.3 | 0.5 | 4.0 | 10.3 | 17.4 | 25.8 | 6.3 |
| 24.3 to 25.3 | 2.3 | 11.3 | 29.1 | 53.6 | 84.7 | 18.0 |
| 26.3 to 27.3 | 0.1 | 0.3 | 0.6 | 1.6 | 2.4 | 0.3 |
| 27.3 to 28.3 | 0.5 | 2.3 | 6.0 | 10.4 | 16.3 | 2.4 |
| 28.3 to 29.3 | 1.7 | 7.2 | 19.5 | 34.2 | 49.9 | 9.4 |
| 29.3 to 30.4 | 2.3 | 9.0 | 25.5 | 48.6 | 67.1 | 13.2 |
| 30.4 to 31.4 | 1.0 | 3.6 | 10.6 | 20.6 | 27.9 | 5.5 |
| 31.4 to 32.4 | 2.0 | 7.3 | 20.7 | 38.0 | 56.5 | 9.3 |
| 32.4 to 33.4 | 0.6 | 2.1 | 6.0 | 12.4 | 16.4 | 3.4 |
| 37.4 to 38.4 | 0.6 | 2.0 | 6.4 | 11.2 | 15.0 | 2.0 |
| 38.4 to 39.5 | 0.5 | 2.0 | 6.4 | 10.9 | 14.7 | 1.9 |

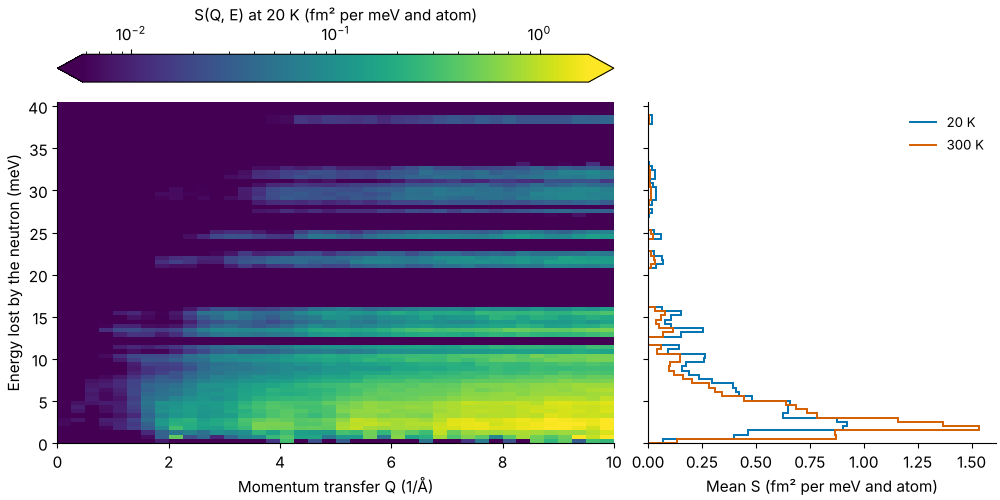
The coherent one-phonon scattering by a powder of S2 at 20 K (left, on a logarithmic scale), and its mean over Q from 2 to 10 1/Å at two temperatures (right). The speckle comes from sampling 100 vectors in each shell of Q.

These are the peaks of the mean spectrum at 20 K. A peak is a bin, 0.51 meV wide, that stands over three combined standard errors above the dip between it and any higher one. The search starts after the first bin that lies wholly above 0.1 THz, and at most the ten highest are listed.

| Energy (meV) | THz | S (fm² per meV and atom) | Standard error of S over ten batches of directions |
| --- | --- | --- | --- |
| 2.3 | 0.55 | 0.9214 | ±0.0209 |
| 10.4 | 2.51 | 0.2648 | ±0.0030 |
| 11.4 | 2.75 | 0.1425 | ±0.0019 |
| 13.4 | 3.24 | 0.2555 | ±0.0032 |
| 15.4 | 3.73 | 0.1521 | ±0.0018 |
| 21.5 | 5.20 | 0.0712 | ±0.0020 |
| 24.5 | 5.93 | 0.0599 | ±0.0014 |
| 27.6 | 6.67 | 0.0175 | ±0.0005 |
| 29.6 | 7.16 | 0.0382 | ±0.0007 |
| 31.6 | 7.65 | 0.0310 | ±0.0003 |

### Limits

As a test, six supercells were drawn from the harmonic phonons' own distribution of displacements, with zero-point motion. This is the rms force that the harmonic constants miss in them, as a share of the whole, at the first of 100, 300 and 600 K where it passes 40%. The test's supercell is smaller than the phonons', and has harmonic constants of its own. A large share need not shift an element's mean frequency much.

| T (K) | All atoms of S2 | Br | Rb | Sb |
| --- | --- | --- | --- | --- |
| 300 | 40% | 43% | 51% | 31% |

The bars cover the sampling alone. Incoherent scattering, absorption, scattering by several phonons and the modes' widths are left out, as is which Q and E an instrument can reach. In S2 40% of the rms force at 300 K isn't harmonic, so its values at that temperature and above are rough. No separate long-range electric term is added to the phonons, so the splitting of longitudinal from transverse optical modes is missing at Γ and rough near it.

## Powder patterns and thermal motion of polymorph S2

DFT here is VASP in r²SCAN+rVV10.

The phonons here are calculated in the learned interatomic potential that was used for the structure search.

A powder pattern is how a laboratory would recognise the phase. The lines' places follow from the cell by Bragg's law, λ = 2d sin θ, and their strengths from the structure factor F = Σ f·exp(−2π² g·U·g)·exp(2πi g·r), summed over the atoms. Here g is the reciprocal vector of length 1/d, r an atom's place, U its tensor of mean square displacements, and f its scattering strength. For X-rays f starts at the atomic number and falls with sin θ/λ, and for neutrons it's a fixed length, which doesn't grow with the atomic number. Both come from standard tables for neutral, natural atoms. The wavelength is set to λ = 1.5406 Å (copper Kα₁) throughout.

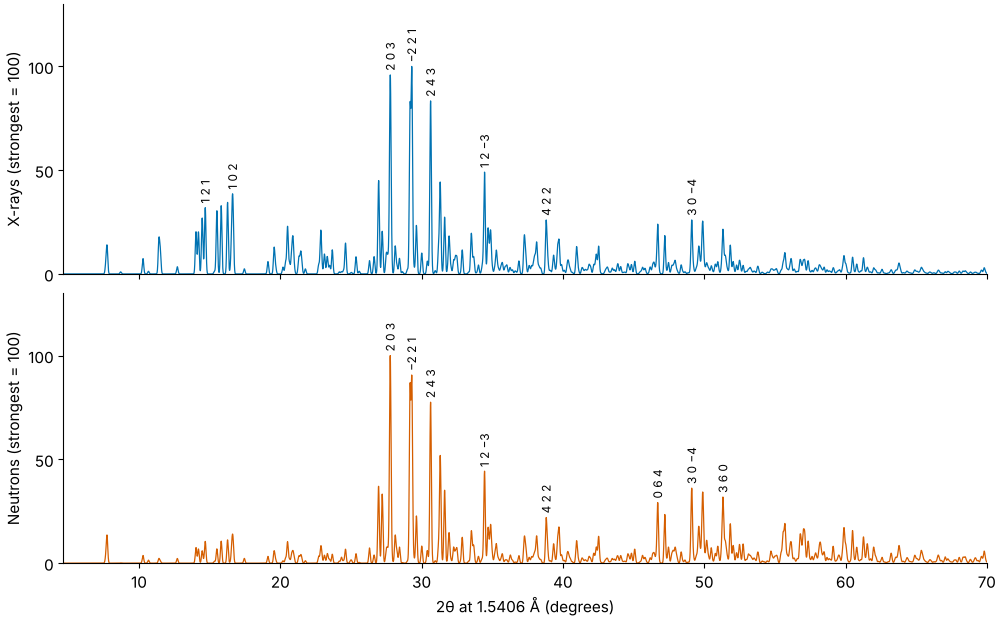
The calculated powder pattern of S2, for X-rays (top) and neutrons (bottom). Lines are given a full width of 0.12°, and some strong peaks are labelled, in the conventional cell of S2, by the reflection that adds the most at their top.

### Polymorph S2

DFT's static cell, in P1, has a = 9.177, b = 12.791 and c = 12.816 Å, with α = 64.7°, β = 71.6° and γ = 70.8°. The thermal strain comes from the learned potential's phonons in twelve strained cells. To first order it is the elastic compliance times Σ E·γ/V, where E is a mode's energy with its zero-point part, γ its Grüneisen tensor and V the volume. At 300 K that gives 1.17%, 1.21% and 1.68% along a, b and c. The cell then has a = 9.285, b = 12.947 and c = 13.032 Å, with α = 64.8°, β = 71.8° and γ = 71.0°, which is 4.4% larger in volume. The fractional coordinates are left as DFT's.

#### Thermal motion

An atom of mass m has U = Σ E·e·e*/(m·ω²), averaged over the mesh's wave vectors and summed over the branches, where E is a mode's energy with its zero-point part and e the atom's part of its eigenvector. These come from the learned potential's harmonic phonons, on a mesh of 10×8×6. A finite mesh misses a little of the longest waves' motion. At 300 K the distinct sites have the following, in Å², with B = 8π²U for the mean.

| Element and Wyckoff letter | x | y | z | Least U | Middle | Greatest | Mean U | B |
| --- | --- | --- | --- | --- | --- | --- | --- | --- |
| Br a | 0.7501 | 0.1989 | 0.6789 | 0.0232 | 0.0380 | 0.0691 | 0.0434 | 3.43 |
| Br a | 0.7434 | 0.6683 | 0.7075 | 0.0310 | 0.0523 | 0.0708 | 0.0513 | 4.05 |
| Br a | 0.8878 | 0.9182 | 0.2738 | 0.0203 | 0.0372 | 0.0543 | 0.0373 | 2.94 |
| Br a | 0.6159 | 0.4263 | 0.0484 | 0.0240 | 0.0416 | 0.0604 | 0.0420 | 3.32 |
| Br a | 0.3138 | 0.3925 | 0.3180 | 0.0274 | 0.0426 | 0.0473 | 0.0391 | 3.08 |
| Br a | 0.7040 | 0.1602 | 0.3876 | 0.0229 | 0.0373 | 0.0744 | 0.0449 | 3.54 |
| Br a | 0.0335 | 0.4015 | 0.8391 | 0.0347 | 0.0523 | 0.0576 | 0.0482 | 3.81 |
| Br a | 0.5935 | 0.9252 | 0.8153 | 0.0233 | 0.0377 | 0.0556 | 0.0388 | 3.07 |
| Br a | 0.6698 | 0.8833 | 0.0942 | 0.0222 | 0.0332 | 0.0396 | 0.0317 | 2.50 |
| Br a | 0.9663 | 0.4699 | 0.5366 | 0.0367 | 0.0460 | 0.1348 | 0.0725 | 5.72 |
| Br a | 0.0942 | 0.1690 | 0.3952 | 0.0225 | 0.0419 | 0.0684 | 0.0443 | 3.50 |
| Br a | 0.4474 | 0.6714 | 0.1597 | 0.0226 | 0.0404 | 0.0560 | 0.0397 | 3.13 |
| Br a | 0.3474 | 0.6974 | 0.8967 | 0.0270 | 0.0384 | 0.0591 | 0.0415 | 3.28 |
| Br a | 0.9615 | 0.8872 | 0.5480 | 0.0242 | 0.0433 | 0.0957 | 0.0544 | 4.30 |
| Br a | 0.3650 | 0.2585 | 0.6087 | 0.0349 | 0.0453 | 0.0515 | 0.0439 | 3.47 |
| Br a | 0.4237 | 0.1623 | 0.9372 | 0.0218 | 0.0405 | 0.0526 | 0.0383 | 3.03 |
| Br a | 0.6267 | 0.7197 | 0.3972 | 0.0310 | 0.0481 | 0.0589 | 0.0460 | 3.63 |
| Br a | 0.1831 | 0.1392 | 0.7042 | 0.0308 | 0.0554 | 0.0783 | 0.0548 | 4.33 |
| Br a | 0.4047 | 0.5370 | 0.6874 | 0.0373 | 0.0524 | 0.1005 | 0.0634 | 5.00 |
| Br a | 0.6102 | 0.4202 | 0.4428 | 0.0325 | 0.0441 | 0.1028 | 0.0598 | 4.72 |
| Br a | 0.2179 | 0.4187 | 0.0501 | 0.0217 | 0.0501 | 0.0840 | 0.0519 | 4.10 |
| Br a | 0.0138 | 0.1930 | 0.1261 | 0.0235 | 0.0344 | 0.0437 | 0.0339 | 2.68 |
| Br a | 0.0459 | 0.6615 | 0.1671 | 0.0242 | 0.0561 | 0.0595 | 0.0466 | 3.68 |
| Br a | 0.2786 | 0.9261 | 0.2810 | 0.0235 | 0.0410 | 0.0513 | 0.0386 | 3.05 |
| Br a | 0.9877 | 0.9159 | 0.8356 | 0.0207 | 0.0406 | 0.0503 | 0.0372 | 2.94 |
| Br a | 0.3358 | 0.8636 | 0.6106 | 0.0308 | 0.0602 | 0.0846 | 0.0585 | 4.62 |
| Br a | 0.8177 | 0.1473 | 0.9627 | 0.0230 | 0.0341 | 0.0382 | 0.0318 | 2.51 |
| Br a | 0.5124 | 0.9897 | 0.5109 | 0.0295 | 0.0404 | 0.0572 | 0.0423 | 3.34 |
| Rb a | 0.4900 | 0.1433 | 0.2070 | 0.0372 | 0.0418 | 0.0621 | 0.0470 | 3.71 |
| Rb a | 0.8510 | 0.6381 | 0.9705 | 0.0494 | 0.0573 | 0.0827 | 0.0631 | 4.98 |
| Rb a | 0.1984 | 0.9468 | 0.0118 | 0.0374 | 0.0448 | 0.0469 | 0.0430 | 3.40 |
| Sb a | 0.7048 | 0.0419 | 0.8819 | 0.0196 | 0.0228 | 0.0275 | 0.0233 | 1.84 |
| Sb a | 0.8042 | 0.4496 | 0.7401 | 0.0315 | 0.0378 | 0.0451 | 0.0381 | 3.01 |
| Sb a | 0.9931 | 0.0392 | 0.3404 | 0.0188 | 0.0238 | 0.0290 | 0.0239 | 1.89 |
| Sb a | 0.3269 | 0.5439 | 0.1075 | 0.0204 | 0.0263 | 0.0289 | 0.0252 | 1.99 |
| Sb a | 0.4157 | 0.6056 | 0.4679 | 0.0337 | 0.0412 | 0.0619 | 0.0456 | 3.60 |

| T (K) | Mean U of Br | Mean U of Rb | Mean U of Sb |
| --- | --- | --- | --- |
| 0 | 0.0036 | 0.0042 | 0.0021 |
| 100 | 0.0156 | 0.0174 | 0.0107 |
| 200 | 0.0305 | 0.0342 | 0.0209 |
| 300 | 0.0456 | 0.0511 | 0.0312 |
| 400 | 0.0607 | 0.0680 | 0.0416 |
| 600 | 0.0909 | 0.1019 | 0.0623 |
| 900 | 0.1363 | 0.1528 | 0.0934 |

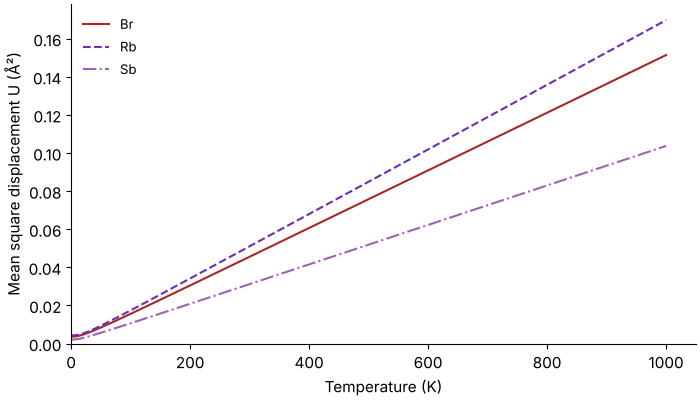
The harmonic mean square displacement along one direction in S2, averaged over directions and over each element's atoms. What remains at 0 K is zero-point motion.

#### The strongest X-ray line, worked through

For −2 2 1, d = 3.0450 Å, so 2θ = 29.31° and sin θ/λ = 0.1642 per Å. Each element's sum is over its atoms in the calculated cell of 36, and holds their phases and thermal factors.

| Element | f (electrons) | Sum, real part | Imaginary part |
| --- | --- | --- | --- |
| Br | 29.41 | −17.375 | −2.736 |
| Rb | 31.02 | −2.650 | −0.370 |
| Sb | 43.15 | −1.265 | −0.734 |

Adding f times each sum gives |F| = 659.4 electrons. The line's strength is |F|² times the number of equivalent reflections, 2, times the Lorentz and polarisation factor (1 + cos²2θ)/(sin²θ·cos θ) = 28.4. Neutrons have the same form without the factor 1 + cos²2θ.

#### Lines

From 2θ = 3.1° to 70°, 437 distinct reflections reach 1% of the strongest for X-rays or for neutrons. These are the 150 strongest. Reflections that overlap are listed apart.

| h k l | d (Å) | 2θ (°) | Equivalents | X-ray F (electrons) | X-ray strength (strongest = 100) | Neutron F (fm) | Neutron strength (strongest = 100) |
| --- | --- | --- | --- | --- | --- | --- | --- |
| 0 0 1 | 11.5428 | 7.65 | 2 | 34.6 | 4.3 | 7.0 | 3.2 |
| 0 1 0 | 11.4159 | 7.74 | 2 | 62.6 | 13.8 | 15.5 | 15.3 |
| 1 0 0 | 8.5946 | 10.28 | 2 | 63.0 | 7.9 | 11.0 | 4.4 |
| 1 1 0 | 7.7500 | 11.41 | 2 | 102.4 | 16.9 | 9.3 | 2.5 |
| 1 0 1 | 7.6839 | 11.51 | 2 | 83.8 | 11.1 | 6.1 | 1.1 |
| 1 0 −1 | 6.3057 | 14.03 | 2 | 143.0 | 21.7 | 21.4 | 8.9 |
| 1 −1 0 | 6.2290 | 14.21 | 2 | 144.7 | 21.6 | 20.6 | 8.1 |
| 0 1 2 | 6.1154 | 14.47 | 2 | 170.1 | 28.8 | 19.6 | 7.1 |
| 1 1 2 | 6.0299 | 14.68 | 2 | 67.4 | 4.4 | 6.0 | 0.6 |
| 1 2 1 | 6.0247 | 14.69 | 2 | 174.6 | 29.4 | 25.4 | 11.5 |
| 0 2 0 | 5.7080 | 15.51 | 2 | 194.2 | 32.6 | 22.6 | 8.2 |
| −1 1 1 | 5.5983 | 15.82 | 2 | 205.9 | 35.2 | 28.6 | 12.6 |
| 1 1 −1 | 5.4442 | 16.27 | 2 | 216.9 | 36.9 | 30.3 | 13.3 |
| 1 2 2 | 5.3449 | 16.57 | 2 | 162.2 | 19.9 | 22.8 | 7.3 |
| 1 2 0 | 5.3371 | 16.60 | 2 | 84.0 | 5.3 | 14.7 | 3.0 |
| 1 0 2 | 5.3189 | 16.65 | 2 | 198.2 | 29.4 | 28.7 | 11.4 |
| 2 1 1 | 4.6366 | 19.13 | 2 | 106.7 | 6.4 | 19.1 | 3.9 |
| 0 1 −2 | 4.5337 | 19.56 | 2 | 157.6 | 13.3 | 26.1 | 6.9 |
| 2 1 0 | 4.3560 | 20.37 | 2 | 109.9 | 6.0 | 16.8 | 2.6 |
| 2 0 1 | 4.3256 | 20.52 | 2 | 214.7 | 22.4 | 34.0 | 10.7 |
| 2 0 0 | 4.2973 | 20.65 | 2 | 105.4 | 5.3 | 15.2 | 2.1 |
| 2 2 1 | 4.2666 | 20.80 | 2 | 148.5 | 10.4 | 22.8 | 4.7 |
| 1 1 3 | 4.2468 | 20.90 | 2 | 169.5 | 13.4 | 24.4 | 5.3 |
| 1 2 −1 | 4.1640 | 21.32 | 2 | 120.7 | 6.5 | 18.3 | 2.9 |
| 2 2 2 | 4.1422 | 21.43 | 2 | 135.4 | 8.1 | 17.6 | 2.6 |
| 0 2 3 | 3.9111 | 22.72 | 2 | 107.8 | 4.6 | 22.6 | 3.9 |
| 0 3 2 | 3.8862 | 22.87 | 2 | 230.3 | 20.6 | 32.5 | 7.9 |
| 2 0 2 | 3.8420 | 23.13 | 2 | 125.6 | 6.0 | 21.1 | 3.3 |
| 1 0 3 | 3.8133 | 23.31 | 2 | 119.4 | 5.3 | 20.8 | 3.1 |
| 2 −1 0 | 3.7543 | 23.68 | 2 | 185.5 | 12.4 | 27.0 | 5.1 |
| 2 3 2 | 3.6139 | 24.61 | 2 | 207.6 | 14.3 | 34.0 | 7.5 |
| −2 1 1 | 3.5096 | 25.36 | 2 | 168.5 | 8.9 | 29.7 | 5.4 |
| 0 3 3 | 3.3843 | 26.31 | 2 | 153.9 | 6.8 | 39.0 | 8.7 |
| 2 3 3 | 3.3436 | 26.64 | 2 | 174.4 | 8.6 | 27.9 | 4.4 |
| −1 3 1 | 3.3066 | 26.94 | 2 | 276.7 | 21.1 | 70.6 | 27.2 |
| 0 1 −3 | 3.3031 | 26.97 | 2 | 325.4 | 29.1 | 58.3 | 18.5 |
| 2 2 −1 | 3.2744 | 27.21 | 2 | 280.5 | 21.2 | 82.1 | 36.1 |
| 1 2 −2 | 3.2401 | 27.51 | 2 | 176.7 | 8.2 | 32.8 | 5.6 |
| 2 3 0 | 3.2302 | 27.59 | 2 | 125.1 | 4.1 | 28.4 | 4.2 |
| 1 −3 0 | 3.2228 | 27.66 | 2 | 127.9 | 4.3 | 20.7 | 2.2 |
| 2 0 3 | 3.2098 | 27.77 | 2 | 548.1 | 77.5 | 139.3 | 100.0 |
| 1 −1 3 | 3.2036 | 27.83 | 2 | 363.1 | 33.9 | 74.9 | 28.8 |
| 1 4 1 | 3.1694 | 28.13 | 2 | 237.9 | 14.2 | 55.7 | 15.6 |
| −1 2 3 | 3.1567 | 28.25 | 2 | 116.0 | 3.3 | 35.8 | 6.4 |
| −1 3 2 | 3.1365 | 28.43 | 2 | 180.9 | 8.0 | 43.2 | 9.2 |
| 0 2 4 | 3.0577 | 29.18 | 2 | 587.1 | 80.0 | 141.1 | 93.5 |
| −2 2 1 | 3.0450 | 29.31 | 2 | 659.4 | 100.0 | 146.1 | 99.4 |
| 0 4 1 | 3.0378 | 29.38 | 2 | 150.5 | 5.2 | 35.7 | 5.9 |
| 2 4 2 | 3.0124 | 29.63 | 2 | 260.9 | 15.3 | 51.9 | 12.3 |
| 3 1 2 | 3.0116 | 29.64 | 2 | 188.9 | 8.0 | 54.5 | 13.5 |
| 1 1 −3 | 2.9755 | 30.01 | 2 | 216.9 | 10.3 | 45.8 | 9.3 |
| 3 1 0 | 2.9383 | 30.40 | 2 | 150.5 | 4.8 | 37.9 | 6.2 |
| 2 4 3 | 2.9160 | 30.63 | 2 | 623.4 | 81.3 | 140.8 | 84.9 |
| 3 0 0 | 2.8649 | 31.20 | 2 | 236.0 | 11.2 | 45.6 | 8.6 |
| 0 4 0 | 2.8540 | 31.32 | 2 | 458.4 | 41.9 | 117.2 | 56.5 |
| 3 2 0 | 2.8266 | 31.63 | 2 | 384.7 | 28.9 | 101.5 | 41.5 |
| −2 2 2 | 2.7992 | 31.95 | 2 | 300.2 | 17.2 | 61.7 | 15.1 |
| 3 1 3 | 2.7736 | 32.25 | 2 | 140.1 | 3.7 | 38.1 | 5.6 |
| 3 3 3 | 2.7615 | 32.39 | 2 | 205.9 | 7.9 | 38.9 | 5.8 |
| 0 3 −2 | 2.7529 | 32.50 | 2 | 207.9 | 8.0 | 45.6 | 8.0 |
| 2 2 −2 | 2.7221 | 32.88 | 2 | 262.3 | 12.4 | 62.6 | 14.7 |
| 2 4 4 | 2.6724 | 33.51 | 2 | 290.6 | 14.6 | 57.3 | 11.9 |
| −1 1 4 | 2.6690 | 33.55 | 2 | 195.5 | 6.6 | 40.9 | 6.1 |
| 3 0 −1 | 2.6569 | 33.71 | 2 | 169.6 | 4.9 | 37.4 | 5.0 |
| −1 4 1 | 2.6329 | 34.02 | 2 | 165.7 | 4.6 | 33.2 | 3.9 |
| 1 2 5 | 2.6044 | 34.41 | 2 | 180.0 | 5.3 | 37.1 | 4.7 |
| 1 2 −3 | 2.6008 | 34.46 | 2 | 549.4 | 49.0 | 120.0 | 49.5 |
| −2 3 1 | 2.5831 | 34.70 | 2 | 279.6 | 12.5 | 56.0 | 10.7 |
| 1 0 −4 | 2.5815 | 34.72 | 2 | 191.5 | 5.8 | 40.6 | 5.6 |
| 2 −3 0 | 2.5770 | 34.78 | 2 | 190.7 | 5.8 | 35.6 | 4.3 |
| 1 −1 4 | 2.5705 | 34.88 | 2 | 274.5 | 11.9 | 54.9 | 10.1 |
| 3 4 2 | 2.5698 | 34.89 | 2 | 173.0 | 4.7 | 39.8 | 5.3 |
| 1 4 −1 | 2.5685 | 34.90 | 2 | 172.3 | 4.7 | 39.0 | 5.1 |
| 1 3 5 | 2.5495 | 35.17 | 2 | 131.5 | 2.7 | 36.3 | 4.4 |
| 3 4 3 | 2.5422 | 35.28 | 2 | 201.2 | 6.2 | 43.6 | 6.3 |
| −1 4 3 | 2.4347 | 36.89 | 2 | 216.4 | 6.5 | 37.3 | 4.2 |
| 2 1 5 | 2.4120 | 37.25 | 2 | 270.7 | 10.0 | 48.5 | 7.0 |
| 2 5 1 | 2.4093 | 37.29 | 2 | 281.2 | 10.8 | 53.6 | 8.5 |
| 3 4 4 | 2.4040 | 37.38 | 2 | 231.7 | 7.3 | 50.2 | 7.5 |
| 2 4 −1 | 2.3698 | 37.94 | 2 | 180.7 | 4.3 | 29.5 | 2.5 |
| 2 −2 3 | 2.3645 | 38.03 | 2 | 242.5 | 7.7 | 42.0 | 5.1 |
| 3 −2 0 | 2.3576 | 38.14 | 2 | 311.0 | 12.5 | 66.9 | 12.8 |
| 4 2 2 | 2.3183 | 38.81 | 2 | 418.3 | 21.8 | 87.0 | 21.0 |
| −3 1 2 | 2.3131 | 38.90 | 2 | 258.8 | 8.3 | 55.3 | 8.4 |
| 4 2 1 | 2.2886 | 39.34 | 2 | 267.6 | 8.7 | 61.1 | 10.1 |
| 3 5 3 | 2.2723 | 39.63 | 2 | 277.7 | 9.2 | 60.3 | 9.7 |
| 0 2 −4 | 2.2669 | 39.73 | 2 | 365.4 | 15.8 | 83.7 | 18.6 |
| 3 4 5 | 2.2014 | 40.96 | 2 | 278.2 | 8.6 | 57.5 | 8.3 |
| 2 3 6 | 2.1410 | 42.17 | 2 | 174.5 | 3.2 | 43.8 | 4.6 |
| 1 −4 2 | 2.1311 | 42.38 | 2 | 204.3 | 4.3 | 43.0 | 4.4 |
| 1 5 −1 | 2.1245 | 42.52 | 2 | 261.1 | 6.9 | 55.2 | 7.2 |
| 2 2 6 | 2.1234 | 42.54 | 2 | 239.0 | 5.8 | 55.0 | 7.1 |
| 4 −1 0 | 2.0306 | 44.59 | 2 | 225.3 | 4.6 | 44.3 | 4.3 |
| 3 5 0 | 2.0193 | 44.85 | 2 | 193.2 | 3.4 | 45.7 | 4.5 |
| 3 3 6 | 2.0100 | 45.07 | 2 | 223.9 | 4.5 | 53.1 | 6.0 |
| −4 1 1 | 1.9575 | 46.35 | 2 | 209.0 | 3.7 | 46.4 | 4.4 |
| 0 6 4 | 1.9431 | 46.71 | 2 | 535.9 | 23.7 | 128.3 | 32.9 |
| 3 −3 2 | 1.9238 | 47.21 | 2 | 488.0 | 19.2 | 117.0 | 26.9 |
| 0 2 −5 | 1.9135 | 47.48 | 2 | 264.3 | 5.5 | 66.4 | 8.6 |
| 0 5 −2 | 1.9013 | 47.80 | 2 | 161.1 | 2.0 | 51.2 | 5.0 |
| 3 6 1 | 1.8956 | 47.95 | 2 | 246.7 | 4.7 | 58.5 | 6.5 |
| 2 0 −5 | 1.8803 | 48.37 | 2 | 237.5 | 4.3 | 57.0 | 6.1 |
| −3 1 4 | 1.8549 | 49.07 | 2 | 215.8 | 3.4 | 55.8 | 5.7 |
| 3 0 −4 | 1.8531 | 49.12 | 2 | 574.4 | 24.3 | 141.3 | 36.6 |
| 5 2 3 | 1.8362 | 49.61 | 2 | 391.4 | 11.0 | 97.6 | 17.2 |
| −1 5 5 | 1.8276 | 49.86 | 2 | 300.7 | 6.4 | 66.7 | 7.9 |
| 0 6 5 | 1.8272 | 49.87 | 2 | 360.7 | 9.2 | 91.9 | 15.1 |
| 2 2 7 | 1.8252 | 49.93 | 2 | 435.1 | 13.4 | 107.2 | 20.5 |
| 4 −2 2 | 1.8171 | 50.17 | 2 | 198.2 | 2.8 | 66.9 | 7.9 |
| 4 4 6 | 1.8061 | 50.49 | 2 | 203.6 | 2.9 | 64.7 | 7.3 |
| 3 −3 3 | 1.7907 | 50.96 | 2 | 290.3 | 5.7 | 71.7 | 8.9 |
| 3 6 0 | 1.7790 | 51.31 | 2 | 479.5 | 15.3 | 123.8 | 26.1 |
| 3 3 7 | 1.7780 | 51.35 | 2 | 328.8 | 7.2 | 80.2 | 11.0 |
| 2 −5 1 | 1.7725 | 51.52 | 2 | 258.0 | 4.4 | 55.7 | 5.3 |
| 2 −4 3 | 1.7621 | 51.84 | 2 | 417.3 | 11.3 | 99.9 | 16.7 |
| 2 6 −1 | 1.7562 | 52.03 | 2 | 246.2 | 3.9 | 56.0 | 5.2 |
| 0 7 2 | 1.7426 | 52.47 | 2 | 238.4 | 3.6 | 56.7 | 5.3 |
| 1 5 7 | 1.7412 | 52.52 | 2 | 201.7 | 2.6 | 53.8 | 4.8 |
| −2 4 5 | 1.7341 | 52.75 | 2 | 242.1 | 3.7 | 76.6 | 9.6 |
| 2 6 7 | 1.6763 | 54.71 | 2 | 184.2 | 2.0 | 63.2 | 6.1 |
| 5 0 −1 | 1.6519 | 55.59 | 2 | 274.4 | 4.2 | 89.7 | 12.0 |
| 0 5 7 | 1.6487 | 55.71 | 2 | 302.0 | 5.0 | 71.6 | 7.6 |
| −2 6 1 | 1.6485 | 55.72 | 2 | 220.6 | 2.7 | 72.9 | 7.9 |
| 3 −1 6 | 1.6388 | 56.07 | 2 | 202.3 | 2.2 | 61.2 | 5.5 |
| 2 0 −6 | 1.6360 | 56.18 | 2 | 272.8 | 4.0 | 63.2 | 5.9 |
| 5 1 5 | 1.6203 | 56.77 | 2 | 276.1 | 4.0 | 72.6 | 7.6 |
| −3 5 2 | 1.6180 | 56.86 | 2 | 231.8 | 2.8 | 75.2 | 8.2 |
| 5 3 −1 | 1.6147 | 56.99 | 2 | 210.4 | 2.3 | 56.1 | 4.5 |
| 2 8 3 | 1.6144 | 57.00 | 2 | 150.1 | 1.2 | 57.1 | 4.7 |
| 5 6 3 | 1.6113 | 57.12 | 2 | 250.6 | 3.3 | 77.9 | 8.7 |
| 4 0 6 | 1.6049 | 57.37 | 2 | 283.8 | 4.2 | 77.8 | 8.6 |
| −1 7 1 | 1.5917 | 57.89 | 2 | 217.3 | 2.4 | 57.7 | 4.7 |
| −1 4 7 | 1.5857 | 58.13 | 2 | 255.6 | 3.3 | 66.6 | 6.2 |
| 5 5 6 | 1.5833 | 58.22 | 2 | 192.6 | 1.9 | 63.2 | 5.6 |
| 1 8 2 | 1.5766 | 58.49 | 2 | 232.8 | 2.7 | 55.9 | 4.3 |
| 1 0 −7 | 1.5616 | 59.11 | 2 | 194.0 | 1.8 | 67.9 | 6.3 |
| 6 3 3 | 1.5455 | 59.79 | 2 | 234.5 | 2.6 | 62.1 | 5.2 |
| 5 4 −1 | 1.5432 | 59.89 | 2 | 413.1 | 8.0 | 111.6 | 16.6 |
| 1 −7 0 | 1.5404 | 60.01 | 2 | 268.0 | 3.4 | 70.7 | 6.6 |
| 2 6 8 | 1.5297 | 60.47 | 2 | 209.3 | 2.0 | 64.7 | 5.5 |
| 1 8 1 | 1.5291 | 60.50 | 2 | 254.1 | 3.0 | 65.8 | 5.7 |
| 0 4 8 | 1.5288 | 60.51 | 2 | 267.6 | 3.3 | 71.8 | 6.8 |
| −4 4 2 | 1.5225 | 60.79 | 2 | 294.2 | 3.9 | 77.1 | 7.8 |
| 5 1 6 | 1.5119 | 61.26 | 2 | 319.5 | 4.6 | 85.3 | 9.4 |
| 0 3 −6 | 1.5112 | 61.29 | 2 | 254.1 | 2.9 | 60.6 | 4.7 |
| 1 6 −3 | 1.5061 | 61.52 | 2 | 176.1 | 1.4 | 63.8 | 5.2 |
| 1 −5 4 | 1.5052 | 61.56 | 2 | 193.2 | 1.6 | 63.0 | 5.1 |
| 3 4 −4 | 1.4959 | 61.99 | 2 | 222.7 | 2.2 | 77.1 | 7.5 |
| 4 8 6 | 1.4580 | 63.78 | 2 | 297.6 | 3.6 | 74.1 | 6.7 |
| 0 8 0 | 1.4270 | 65.34 | 2 | 241.5 | 2.3 | 66.8 | 5.2 |

### Limits

As a test, six supercells were drawn from the harmonic phonons' own distribution of displacements, with zero-point motion. This is the rms force that the harmonic constants miss in them, as a share of the whole, at the first of 100, 300 and 600 K where it passes 40%. The test's supercell is smaller than the phonons', and has harmonic constants of its own. A large share need not shift an element's mean frequency much.

| T (K) | All atoms of S2 | Br | Rb | Sb |
| --- | --- | --- | --- | --- |
| 300 | 40% | 43% | 51% | 31% |

Texture, absorption, anomalous scattering and diffuse scattering are left out. In S2 40% of the rms force at 300 K isn't harmonic, so its values at that temperature and above are rough. No separate long-range electric term is added to the phonons, so the splitting of longitudinal from transverse optical modes is missing at Γ and rough near it.

## Local structure and the atoms' vibrations of polymorph S2

The phonons here are calculated in the learned interatomic potential that was used for the structure search.

Total scattering and X-ray absorption fine structure see distances between atoms, blurred by vibration. Neighbours tend to move together, so the blur is less than their separate motions would give. For two atoms joined by the unit vector d, the mean square relative displacement is σ² = d·U₁·d + d·U₂·d − 2⟨(d·u₁)(d·u₂)⟩, where U is an atom's own mean square displacement and the last term is summed over all the phonons with their phases.

### Polymorph S2

The phonons are the learned potential's, from a supercell of 1152 atoms and a mesh of 10×8×6 wave vectors. Distances are those of its static structure, with no thermal expansion.

#### Near contacts

Each row is a set of contacts that symmetry makes equal, in the first shell of its two elements. Two elements are listed if their shortest distance is within 1.25 times the larger of their nearest-neighbour distances. A shell ends at the widest gap in their distances that begins within 1.35 times the shortest. σ² is in Å². The last column is the share of the two atoms' separate motion at 300 K that their moving together removes.

| Pair | Length (Å) | In the primitive cell | σ² at 20 K | σ² at 100 K | σ² at 200 K | σ² at 300 K | σ² at 450 K | σ² at 600 K | Correlation |
| --- | --- | --- | --- | --- | --- | --- | --- | --- | --- |
| Br–Br | 2.295 | 1 | 0.0014 | 0.0014 | 0.0017 | 0.0022 | 0.0030 | 0.0039 | 97% |
| Br–Br | 2.299 | 1 | 0.0014 | 0.0014 | 0.0018 | 0.0023 | 0.0032 | 0.0041 | 97% |
| Rb–Br | 3.518 | 1 | 0.0056 | 0.0123 | 0.0231 | 0.0343 | 0.0511 | 0.0680 | 58% |
| Rb–Br | 3.549 | 1 | 0.0057 | 0.0131 | 0.0247 | 0.0367 | 0.0548 | 0.0729 | 62% |
| Rb–Br | 3.572 | 1 | 0.0058 | 0.0130 | 0.0245 | 0.0364 | 0.0543 | 0.0722 | 59% |
| Rb–Br | 3.585 | 1 | 0.0061 | 0.0144 | 0.0273 | 0.0406 | 0.0606 | 0.0807 | 47% |
| Rb–Br | 3.590 | 1 | 0.0060 | 0.0142 | 0.0270 | 0.0401 | 0.0599 | 0.0798 | 53% |
| Rb–Br | 3.592 | 1 | 0.0062 | 0.0147 | 0.0281 | 0.0417 | 0.0623 | 0.0829 | 52% |
| Rb–Br | 3.605 | 1 | 0.0061 | 0.0142 | 0.0270 | 0.0402 | 0.0600 | 0.0798 | 47% |
| Rb–Br | 3.607 | 1 | 0.0068 | 0.0173 | 0.0332 | 0.0494 | 0.0739 | 0.0984 | 49% |
| Rb–Br | 3.610 | 1 | 0.0066 | 0.0163 | 0.0311 | 0.0462 | 0.0691 | 0.0919 | 51% |
| Rb–Br | 3.615 | 1 | 0.0066 | 0.0166 | 0.0318 | 0.0472 | 0.0706 | 0.0940 | 50% |
| Rb–Br | 3.616 | 1 | 0.0063 | 0.0153 | 0.0291 | 0.0433 | 0.0647 | 0.0861 | 48% |
| Rb–Br | 3.617 | 1 | 0.0067 | 0.0166 | 0.0319 | 0.0474 | 0.0708 | 0.0943 | 54% |
| Rb–Br | 3.620 | 1 | 0.0065 | 0.0163 | 0.0312 | 0.0464 | 0.0694 | 0.0924 | 41% |
| Rb–Br | 3.623 | 1 | 0.0078 | 0.0213 | 0.0411 | 0.0613 | 0.0916 | 0.1220 | 56% |
| Rb–Br | 3.637 | 1 | 0.0069 | 0.0176 | 0.0338 | 0.0503 | 0.0752 | 0.1001 | 41% |
| Rb–Br | 3.647 | 1 | 0.0066 | 0.0167 | 0.0319 | 0.0475 | 0.0710 | 0.0945 | 40% |
| Rb–Br | 3.657 | 1 | 0.0079 | 0.0218 | 0.0421 | 0.0628 | 0.0939 | 0.1251 | 49% |
| Rb–Br | 3.666 | 1 | 0.0071 | 0.0183 | 0.0352 | 0.0524 | 0.0783 | 0.1043 | 47% |
| Rb–Br | 3.669 | 1 | 0.0068 | 0.0170 | 0.0325 | 0.0483 | 0.0722 | 0.0962 | 39% |
| Rb–Br | 3.672 | 1 | 0.0077 | 0.0210 | 0.0406 | 0.0605 | 0.0905 | 0.1205 | 44% |
| Rb–Br | 3.694 | 1 | 0.0083 | 0.0237 | 0.0461 | 0.0687 | 0.1027 | 0.1369 | 40% |
| Rb–Br | 3.702 | 1 | 0.0076 | 0.0209 | 0.0403 | 0.0600 | 0.0898 | 0.1196 | 35% |
| Rb–Br | 3.704 | 1 | 0.0087 | 0.0254 | 0.0494 | 0.0737 | 0.1103 | 0.1470 | 35% |
| Rb–Br | 3.719 | 1 | 0.0073 | 0.0196 | 0.0377 | 0.0562 | 0.0840 | 0.1118 | 33% |
| Rb–Br | 3.719 | 1 | 0.0081 | 0.0230 | 0.0445 | 0.0664 | 0.0993 | 0.1323 | 41% |
| Rb–Br | 3.719 | 1 | 0.0071 | 0.0188 | 0.0362 | 0.0539 | 0.0806 | 0.1073 | 33% |
| Rb–Br | 3.728 | 1 | 0.0082 | 0.0237 | 0.0459 | 0.0685 | 0.1025 | 0.1365 | 39% |
| Rb–Br | 3.745 | 1 | 0.0074 | 0.0201 | 0.0387 | 0.0577 | 0.0863 | 0.1149 | 30% |
| Rb–Br | 3.768 | 1 | 0.0082 | 0.0239 | 0.0463 | 0.0690 | 0.1032 | 0.1375 | 25% |
| Rb–Br | 3.818 | 1 | 0.0093 | 0.0287 | 0.0559 | 0.0834 | 0.1249 | 0.1663 | 21% |
| Rb–Br | 3.850 | 1 | 0.0101 | 0.0322 | 0.0629 | 0.0940 | 0.1407 | 0.1874 | 17% |
| Sb–Br | 2.491 | 1 | 0.0014 | 0.0015 | 0.0020 | 0.0027 | 0.0038 | 0.0050 | 97% |
| Sb–Br | 2.496 | 1 | 0.0014 | 0.0015 | 0.0020 | 0.0027 | 0.0039 | 0.0050 | 97% |
| Sb–Br | 2.498 | 1 | 0.0014 | 0.0016 | 0.0021 | 0.0028 | 0.0040 | 0.0053 | 94% |
| Sb–Br | 2.498 | 1 | 0.0014 | 0.0015 | 0.0021 | 0.0028 | 0.0039 | 0.0051 | 97% |
| Sb–Br | 2.505 | 1 | 0.0015 | 0.0016 | 0.0022 | 0.0030 | 0.0042 | 0.0055 | 94% |
| Sb–Br | 2.517 | 1 | 0.0015 | 0.0016 | 0.0022 | 0.0029 | 0.0042 | 0.0055 | 95% |
| Sb–Br | 2.520 | 1 | 0.0015 | 0.0016 | 0.0023 | 0.0031 | 0.0044 | 0.0057 | 95% |
| Sb–Br | 2.522 | 1 | 0.0015 | 0.0016 | 0.0023 | 0.0031 | 0.0044 | 0.0057 | 96% |
| Sb–Br | 2.529 | 1 | 0.0015 | 0.0017 | 0.0023 | 0.0032 | 0.0045 | 0.0059 | 94% |
| Sb–Br | 2.532 | 1 | 0.0015 | 0.0017 | 0.0023 | 0.0032 | 0.0045 | 0.0060 | 93% |
| Sb–Br | 2.542 | 1 | 0.0016 | 0.0017 | 0.0024 | 0.0033 | 0.0047 | 0.0062 | 96% |
| Sb–Br | 2.543 | 1 | 0.0016 | 0.0017 | 0.0024 | 0.0033 | 0.0047 | 0.0062 | 93% |
| Sb–Br | 2.546 | 1 | 0.0016 | 0.0018 | 0.0025 | 0.0034 | 0.0048 | 0.0063 | 93% |
| Sb–Br | 2.549 | 1 | 0.0016 | 0.0018 | 0.0025 | 0.0034 | 0.0049 | 0.0064 | 93% |
| Sb–Br | 2.554 | 1 | 0.0016 | 0.0018 | 0.0025 | 0.0035 | 0.0050 | 0.0065 | 92% |
| Sb–Br | 2.557 | 1 | 0.0016 | 0.0018 | 0.0026 | 0.0036 | 0.0052 | 0.0068 | 93% |
| Sb–Br | 2.560 | 1 | 0.0016 | 0.0018 | 0.0026 | 0.0036 | 0.0051 | 0.0067 | 92% |
| Sb–Br | 2.562 | 1 | 0.0016 | 0.0018 | 0.0026 | 0.0036 | 0.0052 | 0.0068 | 93% |
| Sb–Br | 2.567 | 1 | 0.0016 | 0.0018 | 0.0026 | 0.0036 | 0.0052 | 0.0069 | 92% |
| Sb–Br | 2.567 | 1 | 0.0016 | 0.0018 | 0.0027 | 0.0037 | 0.0053 | 0.0069 | 92% |
| Sb–Br | 2.570 | 1 | 0.0016 | 0.0019 | 0.0027 | 0.0037 | 0.0054 | 0.0070 | 92% |
| Sb–Br | 2.572 | 1 | 0.0016 | 0.0019 | 0.0027 | 0.0037 | 0.0054 | 0.0070 | 92% |
| Sb–Br | 2.584 | 1 | 0.0017 | 0.0020 | 0.0029 | 0.0040 | 0.0057 | 0.0075 | 91% |
| Sb–Br | 2.589 | 1 | 0.0017 | 0.0020 | 0.0029 | 0.0041 | 0.0059 | 0.0077 | 92% |

Where a shell is narrow, a measurement sees its thermal σ² and the static variance of its lengths added together. By kind, and split at any gap of over 0.2 Å, these are:

| Pair | Contacts in the primitive cell | Mean length (Å) | Static variance (Å²) | Thermal σ² at 20 K (Å²) | At 300 K | Range of lengths (Å) | Range of σ² at 300 K |
| --- | --- | --- | --- | --- | --- | --- | --- |
| Br–Br | 2 | 2.297 | 0.0000 | 0.0014 | 0.0022 | 2.295 to 2.299 | 0.0022 to 0.0023 |
| Rb–Br | 31 | 3.659 | 0.0056 | 0.0072 | 0.0543 | 3.518 to 3.850 | 0.0343 to 0.0940 |
| Sb–Br | 24 | 2.540 | 0.0008 | 0.0016 | 0.0033 | 2.491 to 2.589 | 0.0027 to 0.0041 |

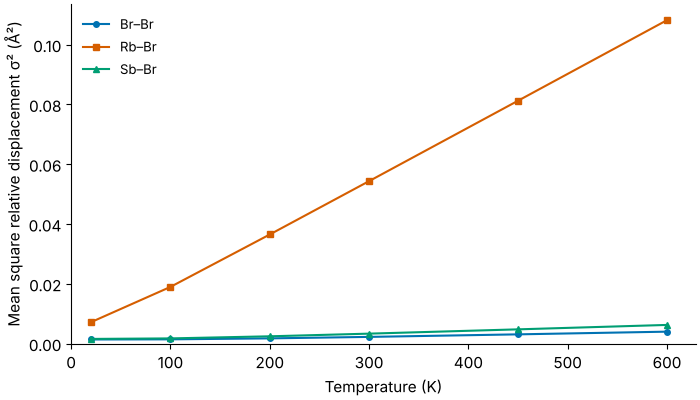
The mean σ² of each kind of near contact in S2. A stiff bond has a small value that rises slowly.

#### Pair distribution

Every pair within 13.5 Å adds a Gaussian of variance σ² at its distance. With ρᵢⱼ(r) the pairs of two elements per Å and per atom, each counted from both of its atoms, ρ the atoms per Å³ and w an element's weight, G(r) = Σ wᵢ·wⱼ·ρᵢⱼ(r)/(⟨w⟩²·r) − 4πr·ρ. Here ρ = 1/34.473. For X-rays w is taken as the atomic number, and for neutrons it is the natural element's scattering length in pymatgen's table. At 300 K, in 1/Å²:

| r (Å) | X-rays | neutrons |
| --- | --- | --- |
| 1.20 | −0.44 | −0.44 |
| 1.30 | −0.47 | −0.47 |
| 1.40 | −0.51 | −0.51 |
| 1.50 | −0.55 | −0.55 |
| 1.60 | −0.58 | −0.58 |
| 1.70 | −0.62 | −0.62 |
| 1.80 | −0.66 | −0.66 |
| 1.90 | −0.69 | −0.69 |
| 2.00 | −0.73 | −0.73 |
| 2.10 | −0.77 | −0.77 |
| 2.20 | −0.76 | −0.75 |
| 2.30 | −0.48 | −0.41 |
| 2.40 | −0.47 | −0.59 |
| 2.50 | 2.67 | 1.49 |
| 2.60 | 1.61 | 0.77 |
| 2.70 | −0.77 | −0.84 |
| 2.80 | −1.00 | −1.00 |
| 2.90 | −1.01 | −1.01 |
| 3.00 | −1.01 | −0.99 |
| 3.10 | −0.96 | −0.93 |
| 3.20 | −0.81 | −0.76 |
| 3.30 | −0.46 | −0.35 |
| 3.40 | 0.32 | 0.56 |
| 3.50 | 1.61 | 2.08 |
| 3.60 | 2.55 | 3.18 |
| 3.70 | 2.23 | 2.80 |
| 3.80 | 1.30 | 1.71 |
| 3.90 | 0.59 | 0.87 |
| 4.00 | 0.11 | 0.33 |
| 4.10 | −0.23 | −0.08 |
| 4.20 | −0.47 | −0.37 |
| 4.30 | −0.59 | −0.56 |
| 4.40 | −0.62 | −0.66 |
| 4.50 | −0.63 | −0.72 |
| 4.60 | −0.64 | −0.76 |
| 4.70 | −0.66 | −0.79 |
| 4.80 | −0.66 | −0.80 |
| 4.90 | −0.60 | −0.76 |
| 5.00 | −0.35 | −0.49 |
| 5.10 | −0.09 | −0.20 |
| 5.20 | −0.27 | −0.40 |
| 5.30 | −0.40 | −0.54 |
| 5.40 | −0.39 | −0.51 |
| 5.50 | −0.36 | −0.47 |
| 5.60 | −0.31 | −0.41 |
| 5.70 | −0.19 | −0.30 |
| 5.80 | 0.01 | −0.12 |
| 5.90 | 0.27 | 0.13 |
| 6.00 | 0.51 | 0.39 |
| 6.10 | 0.66 | 0.60 |
| 6.20 | 0.70 | 0.73 |
| 6.30 | 0.64 | 0.77 |
| 6.40 | 0.52 | 0.71 |
| 6.50 | 0.36 | 0.59 |
| 6.60 | 0.19 | 0.43 |
| 6.70 | 0.02 | 0.26 |
| 6.80 | −0.10 | 0.12 |
| 6.90 | −0.13 | 0.04 |
| 7.00 | −0.08 | 0.04 |
| 7.10 | 0.04 | 0.09 |
| 7.20 | 0.18 | 0.16 |
| 7.30 | 0.31 | 0.24 |
| 7.40 | 0.40 | 0.29 |
| 7.50 | 0.40 | 0.27 |
| 7.60 | 0.33 | 0.18 |
| 7.70 | 0.20 | 0.04 |
| 7.80 | 0.05 | −0.11 |
| 7.90 | −0.08 | −0.24 |
| 8.00 | −0.20 | −0.33 |

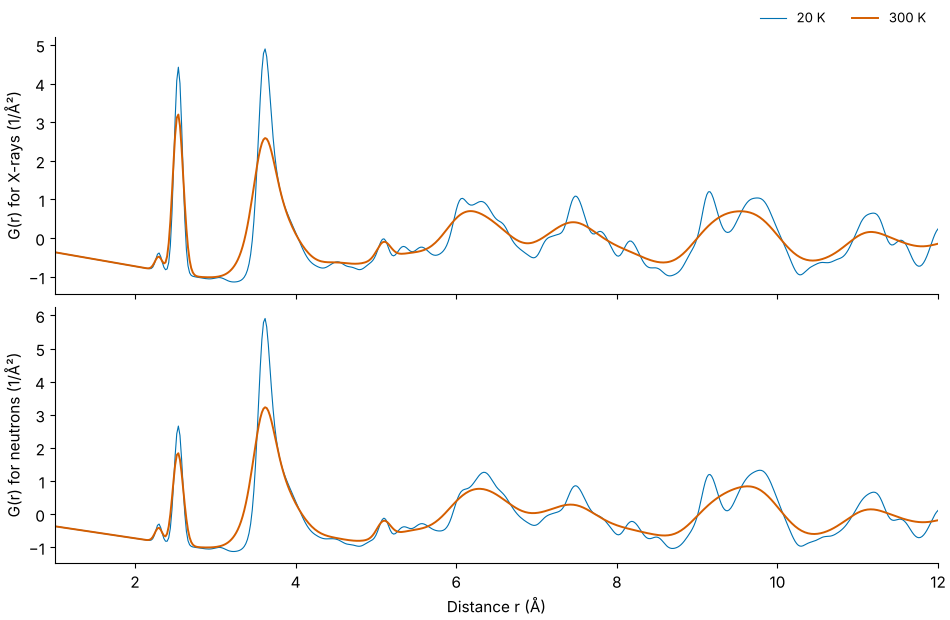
The reduced pair distribution function of S2 at 20 and 300 K, weighted for X-rays and for neutrons. The peaks' widths come from harmonic vibration alone, with no instrument's blur.

#### Kinetic energies and isotopes

An atom's kinetic energy K is half of its share of every mode's energy, and its mean force constant is its mass times its mean square angular frequency. K exceeds the classical 3kT/2 by an amount that, when hot, goes as the force constant over the mass, so among one element's sites the stiffest draws the heavy isotopes most. Modes too soft to count elsewhere are given their classical energy here. For a nominal isotope one unit heavier than the element's mean mass m, whether or not it has one, ln β = (K/kT − 3/2)/(m + 1), to first order in the mass. For the first site below at 300 K that is (40.026/25.852 − 1.5)/(79.90 + 1) = 0.60×10⁻³. Between two phases at equilibrium the difference of their 1000 ln β is the vibrational part of the fractionation, per thousand. In the heaviest elements the nucleus's size matters more.

| Element | Atoms | Nearest neighbour (Å) | K at 20 K (meV) | K at 300 K | K at 600 K | Force constant (N/m) | 1000 ln β at 300 K | At 600 K |
| --- | --- | --- | --- | --- | --- | --- | --- | --- |
| Br | 1 | 2.498 | 10.287 | 40.026 | 78.188 | 80 | 0.60 | 0.15 |
| Br | 1 | 2.517 | 9.317 | 39.896 | 78.122 | 72 | 0.53 | 0.14 |
| Br | 1 | 2.560 | 10.116 | 39.904 | 78.124 | 72 | 0.54 | 0.14 |
| Br | 1 | 2.589 | 9.613 | 39.781 | 78.061 | 64 | 0.48 | 0.12 |
| Br | 1 | 2.520 | 10.378 | 39.992 | 78.170 | 78 | 0.58 | 0.15 |
| Br | 1 | 2.557 | 10.481 | 39.969 | 78.157 | 76 | 0.57 | 0.14 |
| Br | 1 | 2.542 | 8.955 | 39.793 | 78.069 | 65 | 0.49 | 0.12 |
| Br | 1 | 2.549 | 9.891 | 39.881 | 78.113 | 71 | 0.53 | 0.13 |
| Br | 1 | 2.570 | 10.333 | 39.917 | 78.130 | 73 | 0.54 | 0.14 |
| Br | 1 | 2.491 | 8.953 | 39.892 | 78.121 | 72 | 0.53 | 0.14 |
| Br | 1 | 2.532 | 9.851 | 39.900 | 78.123 | 72 | 0.54 | 0.14 |
| Br | 1 | 2.584 | 9.933 | 39.837 | 78.090 | 68 | 0.51 | 0.13 |
| Br | 1 | 2.529 | 10.414 | 39.989 | 78.168 | 78 | 0.58 | 0.15 |
| Br | 1 | 2.505 | 10.057 | 39.972 | 78.160 | 77 | 0.57 | 0.14 |
| Br | 1 | 2.295 | 9.372 | 40.147 | 78.257 | 89 | 0.65 | 0.17 |
| Br | 1 | 2.554 | 10.017 | 39.894 | 78.119 | 72 | 0.53 | 0.13 |
| Br | 1 | 2.496 | 9.445 | 39.946 | 78.148 | 75 | 0.56 | 0.14 |
| Br | 1 | 2.295 | 9.048 | 40.136 | 78.251 | 89 | 0.65 | 0.17 |
| Br | 1 | 2.522 | 8.765 | 39.796 | 78.071 | 66 | 0.49 | 0.12 |
| Br | 1 | 2.498 | 9.710 | 39.997 | 78.174 | 79 | 0.58 | 0.15 |
| Br | 1 | 2.543 | 9.853 | 39.906 | 78.126 | 72 | 0.54 | 0.14 |
| Br | 1 | 2.562 | 10.384 | 39.934 | 78.139 | 74 | 0.55 | 0.14 |
| Br | 1 | 2.546 | 9.729 | 39.871 | 78.108 | 70 | 0.52 | 0.13 |
| Br | 1 | 2.572 | 10.152 | 39.896 | 78.120 | 72 | 0.53 | 0.13 |
| Br | 1 | 2.567 | 10.139 | 39.904 | 78.124 | 72 | 0.54 | 0.14 |
| Br | 1 | 2.299 | 9.167 | 40.135 | 78.250 | 89 | 0.65 | 0.17 |
| Br | 1 | 2.567 | 10.469 | 39.948 | 78.146 | 75 | 0.56 | 0.14 |
| Br | 1 | 2.299 | 9.537 | 40.101 | 78.232 | 86 | 0.63 | 0.16 |
| Rb | 1 | 3.518 | 5.655 | 39.058 | 77.696 | 19 | 0.13 | 0.03 |
| Rb | 1 | 3.607 | 4.882 | 38.974 | 77.654 | 13 | 0.09 | 0.02 |
| Rb | 1 | 3.585 | 5.680 | 39.056 | 77.695 | 19 | 0.12 | 0.03 |
| Sb | 1 | 2.498 | 16.124 | 41.508 | 78.943 | 269 | 0.86 | 0.22 |
| Sb | 1 | 2.491 | 12.087 | 40.602 | 78.482 | 180 | 0.57 | 0.15 |
| Sb | 1 | 2.505 | 16.138 | 41.506 | 78.942 | 269 | 0.86 | 0.22 |
| Sb | 1 | 2.520 | 16.117 | 41.505 | 78.941 | 269 | 0.86 | 0.22 |
| Sb | 1 | 2.496 | 12.060 | 40.644 | 78.504 | 184 | 0.59 | 0.15 |

### Limits

As a test, six supercells were drawn from the harmonic phonons' own distribution of displacements, with zero-point motion. This is the rms force that the harmonic constants miss in them, as a share of the whole, at the first of 100, 300 and 600 K where it passes 40%. The test's supercell is smaller than the phonons', and has harmonic constants of its own. A large share need not shift an element's mean frequency much.

| T (K) | All atoms of S2 | Br | Rb | Sb |
| --- | --- | --- | --- | --- |
| 300 | 40% | 43% | 51% | 31% |

The motion is harmonic, so the peaks are symmetric. These values have no error bar of their own. In S2 40% of the rms force at 300 K isn't harmonic, so its values at that temperature and above are rough. No separate long-range electric term is added to the phonons, so the splitting of longitudinal from transverse optical modes is missing at Γ and rough near it.

## Optical properties of Rb3Sb5Br28 in polymorph S2

It is one ordered structure, in space group P1.

#### Set-up

The cell has 36 atoms, and these vectors in Å, which fix the axes x, y and z and all fractional coordinates: a₁ = (9.1771, -0.0298, 0.0250); a₂ = (4.2536, 12.0631, 0.0940); a₃ = (4.0260, 4.3082, 11.3793). The ground state is that of r²SCAN+rVV10 in VASP, at 600 eV on a 2×2×2 mesh, with 298 valence electrons.

```
       N       E                     dE             d eps       ncg     rms          rms(c)
DAV:   1    -0.566422357592E+03   -0.56642E+03   -0.10567E+01  4816   0.314E+01    0.641E+01
DAV:   2    -0.566357402827E+03    0.64955E-01   -0.13149E+00  5184   0.129E+01    0.397E+01
DAV:   3    -0.566317667536E+03    0.39735E-01   -0.48939E-01  5208   0.670E+00    0.699E+00
DAV:   4    -0.566314817645E+03    0.28499E-02   -0.13986E-01  5288   0.368E+00    0.247E+00
DAV:   5    -0.566316782767E+03   -0.19651E-02   -0.38148E-02  5872   0.875E-01    0.611E-01
DAV:   6    -0.566317425248E+03   -0.64248E-03   -0.82528E-03  5736   0.279E-01    0.153E+00
DAV:   7    -0.566316855163E+03    0.57008E-03   -0.41951E-03  5592   0.266E-01    0.119E+00
DAV:   8    -0.566316535693E+03    0.31947E-03   -0.19866E-03  5808   0.197E-01    0.288E-01
DAV:   9    -0.566316649023E+03   -0.11333E-03   -0.11077E-03  5248   0.868E-02    0.395E-01
DAV:  10    -0.566316627462E+03    0.21561E-04   -0.36534E-04  3936   0.103E-01    0.283E-01
DAV:  11    -0.566316638960E+03   -0.11498E-04   -0.42668E-04  4768   0.774E-02    0.801E-02
DAV:  12    -0.566316638125E+03    0.83496E-06   -0.10774E-04  3128   0.747E-02
   1 F= -.56631664E+03 E0= -.56631664E+03  d E =-.625954E-21
```

Its density was then held while many empty bands were found on other meshes. ε₂ is the sum of the squared dipoles of all the vertical transitions at each energy, integrated by tetrahedra, and ε₁ follows from it by the Kramers–Kronig relation. This treats electrons and holes as independent, so it has no excitons, no local fields and no transitions that need a phonon. These are the optical run's main settings.

```
ENCUT = 600
NBANDS = 496
ISMEAR = -5
SIGMA = 0.03
METAGGA = R2SCAN
LUSE_VDW = True
BPARAM = 11.95
CPARAM = 0.0093
ICHARG = 11
LOPTICS = True
OMEGAMAX = 120
NEDOS = 12001
CSHIFT = 1e-06
```

#### Convergence

On the 2×2×2 mesh VASP's real part begins with the static tensor:

```
  frequency dependent      REAL DIELECTRIC FUNCTION (independent particle, no local field effects) density-density
     E(ev)        X           Y           Z          XY          YZ          ZX
    0.000000    4.857733    4.620075    5.276742    0.306830   -0.395270   -0.255027
```

On the 3×2×2 mesh VASP's real part begins with the static tensor:

```
  frequency dependent      REAL DIELECTRIC FUNCTION (independent particle, no local field effects) density-density
     E(ev)        X           Y           Z          XY          YZ          ZX
    0.000000    4.858492    4.635510    5.285966    0.313548   -0.392782   -0.258120
```

| Mesh | Distinct points | Bands | Complete to (eV) | Least direct gap (eV) | ε₁(0) along x | Along y | Along z | Mean |
| --- | --- | --- | --- | --- | --- | --- | --- | --- |
| 2×2×2 | 8 | 496 | 24.3 | 0.991 | 4.858 | 4.620 | 5.277 | 4.918 |
| 3×2×2 | 8 | 496 | 24.29 | 0.991 | 4.859 | 4.636 | 5.286 | 4.927 |

A run is complete up to its top band's lowest level, measured from the valence top. VASP rounds the number of bands up to suit its processors, so two meshes can have unlike numbers. The finer mesh is the one used from here on. As a check, the static limit was also summed directly from the dipoles at the mesh's points, as ε = 1 + (8π e²/V) Σ w r²/ΔE, where r² is the squared dipole as a mean over x, y and z, with e² = 14.400 eV Å, V = 1256.69 Å³ and w each point's weight with its spins. That gives 4.917, against 4.927 from VASP. Up to 22 eV, where both runs are complete, this sum is 4.892 on the coarser mesh and 4.879 on the finer. The table shows how this sum and the oscillator strengths build up with the transitions' energy.

| Up to (eV) | ε₁(0) so far | Electrons' worth of strength |
| --- | --- | --- |
| 1 | 1.004 | 0.00 |
| 2 | 1.646 | 1.43 |
| 3 | 1.953 | 2.95 |
| 4 | 2.198 | 5.75 |
| 5 | 2.550 | 12.23 |
| 6 | 3.046 | 25.99 |
| 7 | 3.363 | 38.22 |
| 8 | 3.600 | 50.03 |
| 10 | 4.056 | 84.22 |
| 12 | 4.411 | 123.04 |
| 14 | 4.627 | 155.80 |
| 16 | 4.728 | 176.29 |
| 18 | 4.801 | 195.62 |
| 20 | 4.851 | 211.85 |
| 22 | 4.879 | 222.85 |
| 24 | 4.894 | 230.34 |
| 26 | 4.904 | 235.47 |
| 28 | 4.907 | 237.49 |
| 30 | 4.908 | 238.49 |
| all | 4.917 | 252.93 |

A complete set of bands would give about the cell's 298 electrons, so 45 are missing, all in transitions above 24.29 eV. One electron's strength at the energy ΔE adds (4π e² ħ²/mV)/ΔE² = 1.10 eV²/ΔE² to the static permittivity. So the permittivity here is too low, by at most 45 × 1.10/24.29² = 0.08, and by less as far as those transitions lie higher.

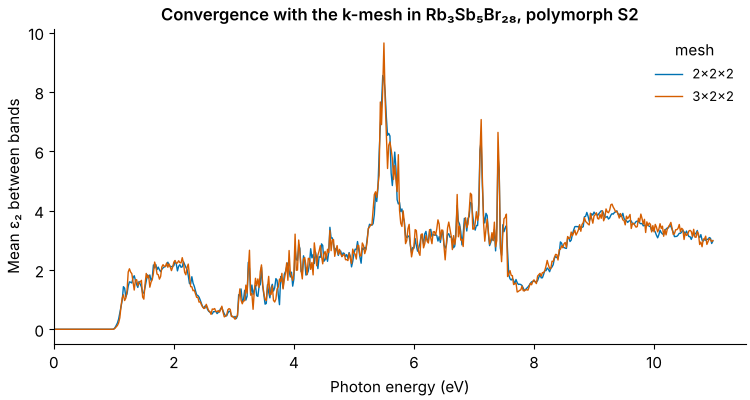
The mean ε₂ of transitions between bands on each k-mesh, as calculated, with no shift and no further smoothing.

#### The gap

The band edges were sought on the finer mesh and in a further run at the held density, at Γ and at the band edges' own points. These are VASP's levels in eV round the gap, where the edges and the least direct gap lie.

```
 k-point     2 :       0.3333    0.5000    0.5000
  band No.  band energies     occupation
    148      -0.4266      2.00000
    149      -0.3354      2.00000
    150       0.8272      0.00000
    151       0.9152      0.00000
 k-point     1 :       0.0000    0.0000    0.0000
  band No.  band energies     occupation
    148      -0.4920      2.00000
    149      -0.4262      2.00000
    150       0.5651      0.00000
    151       1.0195      0.00000
```

So r²SCAN+rVV10 has the valence top at (0.333, 0.5, 0.5) and the conduction bottom at Γ, and its gap is 0.5651 − (-0.3354) = 0.901 eV. The least direct gap is 0.991 eV, at Γ.

A semilocal functional tends to make gaps too narrow, so the levels were calculated again in the hybrid HSE06. A gap needs fewer k-points than a spectrum does. It was run at 500 eV on a 3×2×2 mesh, with the band edges' own points added at no weight where the mesh lacks them. r²SCAN was run first with the same settings and no rVV10, to give the starting orbitals and a gap to compare with.

```
 k-point     8 :       0.3333    0.5000    0.5000
  band No.  band energies     occupation
    148      -0.4201      2.00000
    149      -0.3286      2.00000
    150       0.8372      0.00000
    151       0.9257      0.00000
 k-point     1 :       0.0000    0.0000    0.0000
  band No.  band energies     occupation
    148      -0.4849      2.00000
    149      -0.4181      2.00000
    150       0.5795      0.00000
    151       1.0298      0.00000
```

Its gap is 0.5795 − (-0.3286) = 0.908 eV, and its least direct gap among these few points 0.998 eV. The hybrid then took these settings and cycles.

```
ENCUT = 500
NBANDS = 160
GGA = PE
LHFCALC = True
HFSCREEN = 0.20787
PRECFOCK = Fast
```

```
       N       E                     dE             d eps       ncg     rms          rms(c)
DAV:   1    -0.123135018168E+03   -0.12314E+03   -0.52723E+00  3992   0.126E+01    0.359E+00
DAV:   2    -0.123217790903E+03   -0.82773E-01   -0.61088E-01  4616   0.580E+00    0.947E+00
DAV:   3    -0.123222528801E+03   -0.47379E-02   -0.51654E-02  4144   0.112E+00    0.683E+00
DAV:   4    -0.123221916548E+03    0.61225E-03   -0.83987E-03  2448   0.506E-01    0.568E+00
DAV:   5    -0.123221836936E+03    0.79612E-04   -0.73976E-03  2696   0.458E-01    0.421E+00
DAV:   6    -0.123221875469E+03   -0.38533E-04   -0.15142E-03  1608   0.533E-01    0.317E+00
DAV:   7    -0.123221922313E+03   -0.46844E-04   -0.12536E-03  1552   0.453E-01
   1 F= -.12322192E+03 E0= -.12322192E+03  d E =-.177742E-21
```

These are its levels at every point that was run.

```
 k-point     1 :       0.0000    0.0000    0.0000
  band No.  band energies     occupation
    148      -0.9339      2.00000
    149      -0.9110      2.00000
    150       0.7618      0.00000
    151       1.2746      0.00000
 k-point     2 :       0.3333    0.0000    0.0000
  band No.  band energies     occupation
    148      -0.9021      2.00000
    149      -0.8549      2.00000
    150       0.9492      0.00000
    151       1.2051      0.00000
 k-point     3 :       0.0000    0.5000    0.0000
  band No.  band energies     occupation
    148      -0.9626      2.00000
    149      -0.8725      2.00000
    150       1.0176      0.00000
    151       1.0744      0.00000
 k-point     4 :       0.3333    0.5000    0.0000
  band No.  band energies     occupation
    148      -0.9106      2.00000
    149      -0.8261      2.00000
    150       1.0282      0.00000
    151       1.1514      0.00000
 k-point     5 :       0.0000    0.0000    0.5000
  band No.  band energies     occupation
    148      -0.9541      2.00000
    149      -0.9063      2.00000
    150       0.7860      0.00000
    151       1.2454      0.00000
 k-point     6 :       0.3333    0.0000    0.5000
  band No.  band energies     occupation
    148      -0.9114      2.00000
    149      -0.8562      2.00000
    150       0.9308      0.00000
    151       1.2067      0.00000
 k-point     7 :       0.0000    0.5000    0.5000
  band No.  band energies     occupation
    148      -0.9144      2.00000
    149      -0.8729      2.00000
    150       1.0421      0.00000
    151       1.1134      0.00000
 k-point     8 :       0.3333    0.5000    0.5000
  band No.  band energies     occupation
    148      -0.9106      2.00000
    149      -0.8131      2.00000
    150       1.0376      0.00000
    151       1.1600      0.00000
```

The valence top lies at (0.333, 0.5, 0.5) and the conduction bottom at Γ, so the gap is 0.7618 − (-0.8131) = 1.575 eV. Among these points the least direct gap is 1.673 eV, at Γ. At the same settings the hybrid thus changes the gap by +0.667 eV. Those settings, with no rVV10, a lower cutoff and fewer points, take the gap from r²SCAN+rVV10's 0.901 to 0.908 eV, which no error bar here covers. Against the gap of the spectrum's own bands, HSE06's lies 1.5749 − 0.9005 = 0.6744 eV higher. Moving all their empty levels up by that puts their least direct gap at 0.991 + 0.674 = 1.67 eV.

For an error bar both were run again on a 2×2×2 mesh. First r²SCAN, then HSE06:

```
 k-point     8 :       0.5000    0.5000    0.5000
  band No.  band energies     occupation
    148      -0.3846      2.00000
    149      -0.3091      2.00000
    150       0.8512      0.00000
    151       0.9369      0.00000
 k-point     1 :       0.0000    0.0000    0.0000
  band No.  band energies     occupation
    148      -0.4851      2.00000
    149      -0.4183      2.00000
    150       0.5798      0.00000
    151       1.0304      0.00000
```

```
 k-point     8 :       0.5000    0.5000    0.5000
  band No.  band energies     occupation
    148      -0.8814      2.00000
    149      -0.7917      2.00000
    150       1.0532      0.00000
    151       1.1698      0.00000
 k-point     1 :       0.0000    0.0000    0.0000
  band No.  band energies     occupation
    148      -0.9336      2.00000
    149      -0.9107      2.00000
    150       0.7619      0.00000
    151       1.2746      0.00000
```

Here the gaps are 0.5798 − (-0.3091) = 0.889 eV and 0.7619 − (-0.7917) = 1.554 eV, so the hybrid's change is +0.665 eV. HSE06's gaps on the two meshes differ by |1.5749 − 1.5536| = 0.0213 eV.

Heavy atoms' orbitals make up part of the band edges, so r²SCAN was also run with spinors and spin–orbit coupling, self-consistently on a 2×1×1 mesh with the band edges' own points added. These are the edges without the coupling, and then with it, where each level holds one electron.

```
 k-point     3 :       0.3333    0.5000    0.5000
  band No.  band energies     occupation
    148      -0.5451      2.00000
    149      -0.4553      2.00000
    150       0.7168      0.00000
    151       0.8051      0.00000
 k-point     1 :       0.0000    0.0000    0.0000
  band No.  band energies     occupation
    148      -0.6093      2.00000
    149      -0.5436      2.00000
    150       0.4591      0.00000
    151       0.9091      0.00000
```

```
 k-point     3 :       0.3333    0.5000    0.5000
  band No.  band energies     occupation
    295      -0.4741      1.00000
    296      -0.4653      1.00000
    297      -0.3801      1.00000
    298      -0.3681      1.00000
    299       0.7423      0.00000
    300       0.7471      0.00000
    301       0.8283      0.00000
    302       0.8357      0.00000
 k-point     1 :       0.0000    0.0000    0.0000
  band No.  band energies     occupation
    295      -0.5431      1.00000
    296      -0.5431      1.00000
    297      -0.4557      1.00000
    298      -0.4557      1.00000
    299       0.4897      0.00000
    300       0.4897      0.00000
    301       0.9345      0.00000
    302       0.9345      0.00000
```

The gap goes from 0.4591 − (-0.4553) = 0.914 eV to 0.4897 − (-0.3681) = 0.858 eV, a change of -0.057 eV. Added to HSE06's gap, that gives 1.52 eV. The spectrum below leaves the coupling out.

#### Which transitions are allowed

A transition's oscillator strength along an axis is f = ΔE |r|² / (ħ²/2m), with r the dipole between its two states, read from VASP's file WAVEDER. It is added up over degenerate levels, for one spin. ħ²/2m is 3.810 eV Å². Here and below, physical constants are CODATA's. V1 is the highest filled band and C1 the lowest empty one. Here a transition counts as allowed if f reaches 0.05 along some axis, as forbidden if it stays under 0.001, and as weak in between. These are the lowest at the points of the further run, among those from at most the 11 highest filled bands to at most the 7 lowest empty ones, with r²SCAN+rVV10's own energies.

At Γ:

| ΔE (eV) | From | To | r² along x, y, z (Å²) | f along x | f along y | f along z | Kind |
| --- | --- | --- | --- | --- | --- | --- | --- |
| 0.991 | V1 (Br p 99%) | C1 (Br p 69% and Sb s 26%) | 0.0577, 0.0768, 0.0942 | 0.0150 | 0.0200 | 0.0245 | weak |
| 1.057 | V2 (Br p 96%) | C1 (Br p 69% and Sb s 26%) | 0.1096, 0.1114, 0.5850 | 0.0304 | 0.0309 | 0.1623 | allowed |
| 1.159 | V3 (Br p 97%) | C1 (Br p 69% and Sb s 26%) | 0.0033, 0.0020, 0.0000 | 0.0010 | 0.0006 | 0.0000 | weak |
| 1.192 | V4 (Br p 97%) | C1 (Br p 69% and Sb s 26%) | 0.1446, 0.0049, 0.4870 | 0.0452 | 0.0015 | 0.1524 | allowed |
| 1.253 | V5 (Br p 97%) | C1 (Br p 69% and Sb s 26%) | 0.0033, 0.0001, 0.4838 | 0.0011 | 0.0000 | 0.1591 | allowed |
| 1.343 | V6 (Br p 98%) | C1 (Br p 69% and Sb s 26%) | 0.5235, 0.0288, 0.0600 | 0.1846 | 0.0102 | 0.0211 | allowed |
| 1.379 | V7 (Br p 91%) | C1 (Br p 69% and Sb s 26%) | 0.0279, 0.0994, 0.1339 | 0.0101 | 0.0360 | 0.0485 | weak |
| 1.433 | V8 (Br p 96%) | C1 (Br p 69% and Sb s 26%) | 0.4545, 0.0000, 0.3370 | 0.1709 | 0.0000 | 0.1268 | allowed |
| 1.438 | V9 (Br p 98%) | C1 (Br p 69% and Sb s 26%) | 0.0002, 0.2406, 0.0560 | 0.0001 | 0.0908 | 0.0211 | allowed |
| 1.446 | V1 (Br p 99%) | C2 (Br p 71% and Sb s 26%) | 0.0001, 0.0358, 0.0246 | 0.0001 | 0.0136 | 0.0093 | weak |
| 1.486 | V10 (Br p 97%) | C1 (Br p 69% and Sb s 26%) | 0.0045, 0.0077, 0.2671 | 0.0018 | 0.0030 | 0.1042 | allowed |
| 1.502 | V1 (Br p 99%) | C3 (Br p 71% and Sb s 27%) | 0.0166, 0.0009, 0.0010 | 0.0065 | 0.0003 | 0.0004 | weak |

At (0.333, 0.5, 0.5):

| ΔE (eV) | From | To | r² along x, y, z (Å²) | f along x | f along y | f along z | Kind |
| --- | --- | --- | --- | --- | --- | --- | --- |
| 1.163 | V1 (Br p 98%) | C1 (Br p 72% and Sb s 25%) | 0.0374, 0.0142, 0.1843 | 0.0114 | 0.0043 | 0.0563 | allowed |
| 1.251 | V1 (Br p 98%) | C2 (Br p 70% and Sb s 26%) | 0.0282, 0.0012, 0.1097 | 0.0092 | 0.0004 | 0.0360 | weak |
| 1.254 | V2 (Br p 98%) | C1 (Br p 72% and Sb s 25%) | 0.0047, 0.0443, 0.7831 | 0.0016 | 0.0146 | 0.2577 | allowed |
| 1.330 | V3 (Br p 97%) | C1 (Br p 72% and Sb s 25%) | 0.0154, 0.0047, 0.0276 | 0.0054 | 0.0016 | 0.0097 | weak |
| 1.342 | V2 (Br p 98%) | C2 (Br p 70% and Sb s 26%) | 0.0048, 0.0396, 0.0829 | 0.0017 | 0.0140 | 0.0292 | weak |
| 1.344 | V1 (Br p 98%) | C3 (Br p 70% and Sb s 26%) | 0.0142, 0.0212, 0.0235 | 0.0050 | 0.0075 | 0.0083 | weak |
| 1.418 | V3 (Br p 97%) | C2 (Br p 70% and Sb s 26%) | 0.0135, 0.0063, 0.0388 | 0.0050 | 0.0024 | 0.0145 | weak |
| 1.419 | V4 (Br p 93%) | C1 (Br p 72% and Sb s 25%) | 0.0220, 0.0363, 0.0341 | 0.0082 | 0.0135 | 0.0127 | weak |
| 1.435 | V2 (Br p 98%) | C3 (Br p 70% and Sb s 26%) | 0.0055, 0.0207, 0.0116 | 0.0021 | 0.0078 | 0.0044 | weak |
| 1.473 | V5 (Br p 96%) | C1 (Br p 72% and Sb s 25%) | 0.0258, 0.0155, 0.1556 | 0.0100 | 0.0060 | 0.0602 | allowed |
| 1.507 | V4 (Br p 93%) | C2 (Br p 70% and Sb s 26%) | 0.0344, 0.0219, 0.0498 | 0.0136 | 0.0087 | 0.0197 | weak |
| 1.512 | V3 (Br p 97%) | C3 (Br p 70% and Sb s 26%) | 0.0008, 0.0056, 0.0006 | 0.0003 | 0.0022 | 0.0003 | weak |

The lowest transition, at Γ, goes from Br p 99% to Br p 69% and Sb s 26%. It is weak, with f = 0.025 along z. The lowest allowed one at the points listed lies 0.066 eV higher, at Γ.

#### The spectrum

These are rows of VASP's imaginary part, every 0.1 eV and then every 0.5, on the 3×2×2 mesh, from just under the gap, before any shift.

```
  frequency dependent IMAGINARY DIELECTRIC FUNCTION (independent particle, no local field effects) density-density
     E(ev)      X         Y         Z        XY        YZ        ZX
    0.700000    0.000000    0.000000    0.000000    0.000000    0.000000    0.000000
    0.800000    0.000000    0.000000    0.000000    0.000000    0.000000    0.000000
    0.900000    0.000000    0.000000    0.000000    0.000000    0.000000    0.000000
    1.000000    0.001793    0.001857    0.005663   -0.001368    0.000412   -0.001212
    1.100000    0.146591    0.162516    0.759780   -0.107158   -0.140838    0.035806
    1.200000    0.180369    0.249899    2.694249   -0.079411   -0.713149    0.255246
    1.300000    0.427349    0.501413    4.675344   -0.116039   -1.010384   -0.078808
    1.400000    0.894335    0.761119    2.648208    0.035682   -0.710837   -0.303015
    1.500000    0.969459    0.604193    1.393973    0.123994   -0.485093   -0.201923
    1.600000    1.136656    0.833315    1.959449    0.157213   -0.235808   -0.331747
    1.700000    2.377596    1.615465    2.344806    0.125813   -0.387637    0.455350
    1.800000    2.383137    1.928398    1.947470    0.615535   -0.514082    0.382713
    1.900000    1.974576    2.038464    1.956272    0.392383   -0.306002    0.125792
    2.000000    2.626799    2.200596    1.872319    0.503477   -0.227074    0.124771
    2.100000    2.464393    1.745436    2.483459    0.091410   -0.097406    0.285449
    2.200000    1.655210    1.955141    1.791210   -0.386131   -0.091269   -0.085384
    2.300000    1.192722    2.049600    1.279327   -0.085119   -0.349948   -0.271042
    2.400000    0.918141    0.998706    1.158274   -0.074707   -0.183477   -0.233412
    2.500000    0.698209    0.747065    0.652365    0.052879    0.066703   -0.085321
    2.600000    0.613447    0.566077    0.665655    0.070918    0.066666    0.198498
    2.700000    0.540749    0.666198    0.529799    0.023670   -0.126326    0.008885
    2.800000    1.281470    0.700053    0.755828    0.410342   -0.031780    0.001327
    2.900000    0.971871    0.549424    0.585888    0.236337   -0.195114   -0.193416
    3.000000    0.390810    0.354852    0.352596    0.149850   -0.089075   -0.043642
    3.100000    2.119913    1.216799    1.116215    1.099432   -0.665761   -1.045053
    3.200000    2.887697    1.679555    1.532369    1.730456   -1.188311   -1.426171
    3.300000    2.549164    1.357101    1.247351    1.334715   -0.720332   -1.233865
    3.400000    3.158116    1.157759    1.394211    1.567404   -0.922129   -1.646323
    3.500000    1.448584    0.897066    0.727454    0.719011   -0.410370   -0.626430
    3.600000    0.902298    0.741155    0.651249    0.489037   -0.322961   -0.277294
    3.700000    1.281844    1.145908    0.928391    0.758386   -0.628698   -0.612002
    3.800000    3.129792    1.984315    2.090386    1.610835   -1.386622   -1.543803
    3.900000    1.614824    1.406307    1.324046    0.575803   -0.893124   -0.460292
    4.000000    0.999702    1.558693    0.987217   -0.005597   -0.745192    0.058737
    4.100000    2.938155    2.152991    2.204800    0.986130   -0.950752   -0.789946
    4.200000    2.619357    1.892744    2.555236    0.985173   -0.317470   -0.168291
    4.300000    2.018601    2.539639    2.914146    0.444730    0.831862   -0.075493
    4.400000    2.520896    2.434357    2.366813    0.480478    0.216886   -1.129261
    4.500000    1.580827    2.327084    2.726488    0.379950    0.492196   -0.179046
    4.600000    2.069517    4.169731    4.667906    0.478364   -0.712029   -0.122825
    4.700000    1.994741    3.172711    2.870121    0.057388    0.272879   -0.401948
    4.800000    2.202936    2.994616    2.789886    0.042752   -0.213428   -0.476234
    4.900000    2.007899    2.070286    2.613687    0.199149    0.302829    0.208238
    5.000000    1.929934    3.036271    1.982955    0.234656   -0.474220   -0.271055
    5.100000    2.176394    2.650029    3.337466    0.603209   -0.506238   -0.370852
    5.200000    2.215083    3.009150    3.112895   -0.156647    0.120302   -0.187899
    5.300000    2.654990    3.615012    4.045836    0.362230   -0.115958   -0.331848
    5.400000    5.028855    5.237777    3.583773   -0.365709   -0.086070    0.033563
    5.500000   11.610206    5.931452   12.331033   -0.594268   -0.346192    3.507754
    5.600000    7.551085    5.047260    6.704868   -0.809999    1.438266   -0.425913
    5.700000    4.958348    5.291892    5.371268    0.129334   -0.402836   -1.156999
    5.800000    3.114960    3.835886    3.601261    0.052121    0.180983   -0.050769
    5.900000    2.396740    3.474384    3.867211   -0.208465    0.678717   -0.191842
    6.000000    2.523230    2.739795    2.337683   -0.334136    0.151215   -0.415101
    6.100000    2.483851    2.545811    2.251801   -0.357414    0.432516   -0.075854
    6.200000    3.097733    4.344739    2.260561   -0.451825    0.264405   -0.218335
    6.300000    3.287525    3.008103    1.969611   -0.392459    0.361161   -0.071799
    6.400000    4.520441    4.314070    2.348042   -0.362415    0.337429    0.237393
    6.500000    3.296332    2.799909    2.050290    0.014616    0.191798   -0.169932
    6.600000    3.294308    2.902573    3.074149    0.049518   -0.014787   -0.459002
    6.700000    3.221115    3.067033    3.244718    0.705623   -0.631687   -0.417583
    6.800000    3.970130    2.955921    2.463549   -0.475479    0.261156   -0.701137
    6.900000    4.757039    2.505324    3.484641    0.744958   -0.318776    0.259110
    7.000000    3.806151    3.086453    3.350342    0.986883   -0.340491   -0.256287
    7.100000    7.528959    4.222831    5.919672    0.913134   -2.323984   -1.294878
    7.200000    3.144993    3.475246    3.642218   -0.226312   -0.587366    0.020324
    7.300000    1.888282    4.477445    3.531946    0.305030   -1.268581    0.078804
    7.400000    6.939041    5.927521    8.069088    1.847950   -1.015466   -2.707440
    7.500000    2.275904    4.539933    4.911866   -0.376665    1.882750    0.041373
    7.600000    2.015832    2.129277    1.620163   -0.183828    0.261208   -0.142479
    7.700000    1.536853    1.611850    1.754396   -0.152783   -0.238825    0.186888
    7.800000    1.348689    1.485548    1.555064   -0.096706   -0.048504    0.047461
    7.900000    1.281804    1.340345    1.265701   -0.087603   -0.002968   -0.050067
    8.000000    1.744151    1.536165    1.585150   -0.096079    0.054288   -0.086212
    8.100000    1.910112    1.992648    1.575256    0.006388    0.097045    0.011764
    8.200000    2.491608    2.123348    1.988849   -0.057147    0.040783    0.207042
    8.300000    2.304204    2.581233    1.996126    0.125408   -0.025801    0.069961
    8.400000    2.158740    2.695450    1.798261    0.031245    0.156830    0.081893
    8.500000    2.737508    3.090448    2.764309   -0.257152   -0.099255   -0.085518
    8.600000    3.228038    3.175726    2.747677   -0.283430   -0.202313   -0.187367
    8.700000    2.970261    3.470368    2.917615   -0.271453   -0.274899    0.002718
    8.800000    3.271861    3.976590    3.037607   -0.108505   -0.090199    0.021724
    8.900000    3.732667    3.386199    3.504524   -0.082224   -0.123922    0.169822
    9.000000    3.808836    4.022683    3.899135    0.079667   -0.255143    0.412410
    9.100000    3.966515    3.776012    3.927873    0.097005   -0.060139    0.154465
    9.200000    3.752400    4.273590    4.422382    0.089366    0.184845    0.153037
    9.300000    3.578442    4.302699    4.639326    0.020440    0.143227    0.149063
    9.400000    3.506898    4.364481    4.119879   -0.019665   -0.015053    0.261665
    9.500000    3.479654    3.680681    3.500237    0.011723    0.229946    0.178325
    9.600000    3.705182    4.411019    3.879696   -0.029927    0.004782    0.111279
    9.700000    3.461418    3.615696    3.463114   -0.298575    0.123837    0.179512
    9.800000    3.659867    3.686466    3.625511    0.140976    0.246999    0.002697
    9.900000    3.205194    3.348852    3.315124   -0.065414    0.155610   -0.087199
   10.000000    3.309955    3.340525    3.061190    0.002494    0.232133    0.055502
   10.100000    3.680955    3.772124    3.442668   -0.133590    0.126500   -0.248535
   10.200000    3.293380    3.115975    3.064112    0.028955    0.113454    0.290556
   10.300000    3.610544    3.380981    3.249317    0.101783    0.137001    0.016553
   10.400000    3.249160    3.488176    3.558262    0.034646    0.128788    0.109917
   10.500000    2.947944    2.976460    2.723107   -0.054189   -0.110636   -0.018596
   10.600000    3.614448    3.326038    3.120498   -0.315079    0.070584   -0.157997
   10.700000    3.034582    2.913699    3.180129   -0.137816    0.054073   -0.174232
   10.800000    2.719345    2.649863    2.734000   -0.139477    0.092417    0.049443
   10.900000    2.969279    2.987612    2.983459    0.023956   -0.054876   -0.001897
   11.000000    3.090114    2.659749    3.197611    0.064352   -0.073330   -0.120389
   11.500000    2.941619    2.787561    2.980086    0.198238    0.020047    0.102125
   12.000000    2.712094    2.483423    2.517447   -0.161820   -0.069276   -0.031517
   12.500000    2.409740    2.210492    2.278869   -0.159294    0.097613    0.059378
   13.000000    2.349618    2.152348    2.110190   -0.082432    0.090043    0.074247
   13.500000    2.229488    1.955547    1.979510   -0.092003    0.101121    0.098493
   14.000000    1.572103    1.555449    1.541806   -0.050033    0.132889    0.044294
   14.500000    1.368614    1.278236    1.311204   -0.149376   -0.001679    0.071223
   15.000000    0.992478    1.014862    1.155040   -0.027535   -0.027762   -0.013623
   15.500000    1.003233    1.139181    1.197067   -0.003194    0.038383    0.051932
   16.000000    0.899646    1.004372    1.026993   -0.089372   -0.024281   -0.003780
   16.500000    0.834882    0.854262    0.844010   -0.059347    0.010281    0.026426
   17.000000    0.761224    0.724822    0.781287   -0.011745    0.037967    0.054396
   17.500000    1.068746    1.170406    1.269194   -0.151766   -0.037771    0.129652
   18.000000    0.928665    1.041299    1.094053   -0.032230    0.004458    0.039969
   18.500000    0.825950    0.812290    0.917841    0.009126    0.014931   -0.045778
   19.000000    0.738516    0.789889    0.652681    0.012984    0.032872    0.027004
   19.500000    0.617209    0.626469    0.646610    0.010320   -0.030174   -0.030497
   20.000000    0.453177    0.482762    0.462045   -0.026470    0.018468    0.007377
   20.500000    0.548103    0.561084    0.591335   -0.011111   -0.019708    0.015148
   21.000000    0.482956    0.453910    0.565651   -0.008102   -0.019290    0.053902
   21.500000    0.393369    0.399664    0.415806   -0.033298   -0.000231   -0.030997
   22.000000    0.367168    0.341082    0.351602    0.006232    0.016170    0.015549
   22.500000    0.365861    0.345635    0.331385    0.003765   -0.016495   -0.010893
   23.000000    0.274041    0.281499    0.283757   -0.001073   -0.000896   -0.008030
   23.500000    0.238916    0.221829    0.226292   -0.002347   -0.015487    0.000003
   24.000000    0.239693    0.236563    0.224157   -0.008809   -0.007824   -0.012479
```

Every transition under 30 eV was moved up by the 0.674 eV that brings the gap to HSE06's, with its dipole kept, and ε₁ was found again. That takes the mean static permittivity from 4.93 to 4.40, with principal values from 3.98 to 4.94.

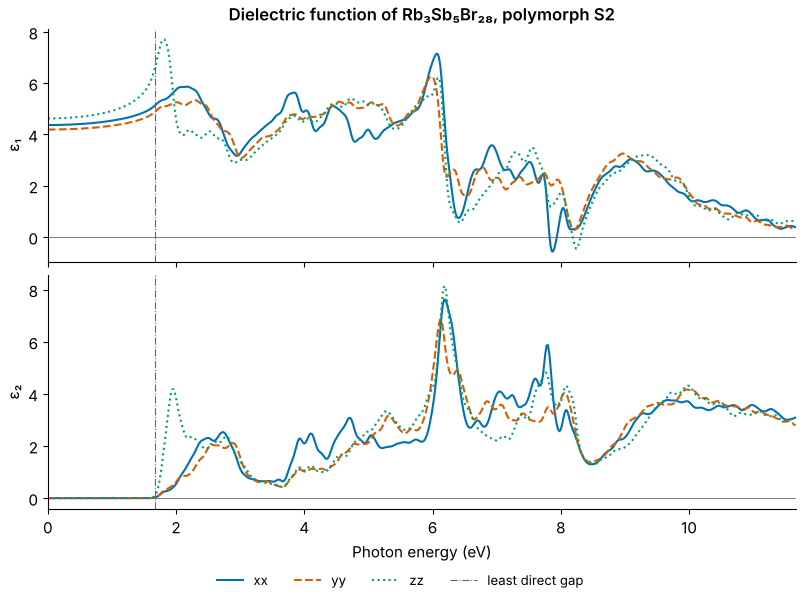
The real (top) and imaginary (bottom) diagonal parts of the dielectric tensor from independent transitions in r²SCAN+rVV10, moved up by 0.67 eV to HSE06's gap, smoothed by 0.05 eV.

The table gives the tensor that results, in the axes above, each value as a mean over 0.02 eV. The complex index is n + ik = √ε, the absorption coefficient is α = 4πk/λ, and the reflectance face on is |(√ε − 1)/(√ε + 1)|². In the table n, k and α are those of the mean of the tensor's diagonal, and R is the mean over its three principal polarisations.

| Energy (eV) | ε₁ xx | ε₁ yy | ε₁ zz | ε₁ xy | ε₁ xz | ε₁ yz | ε₂ xx | ε₂ yy | ε₂ zz | ε₂ xy | ε₂ xz | ε₂ yz | n | k | α (1/µm) | R (%) |
| --- | --- | --- | --- | --- | --- | --- | --- | --- | --- | --- | --- | --- | --- | --- | --- | --- |
| 0.0 | 4.37 | 4.19 | 4.63 | 0.26 | -0.22 | -0.29 | 0.00 | 0.00 | 0.00 | 0.00 | 0.00 | 0.00 | 2.097 | 0.000 | 0.00 | 12.5 |
| 0.5 | 4.41 | 4.23 | 4.69 | 0.26 | -0.22 | -0.30 | 0.00 | 0.00 | 0.00 | 0.00 | 0.00 | 0.00 | 2.107 | 0.000 | 0.00 | 12.7 |
| 0.7 | 4.45 | 4.26 | 4.75 | 0.27 | -0.22 | -0.31 | 0.00 | 0.00 | 0.00 | 0.00 | 0.00 | 0.00 | 2.118 | 0.000 | 0.00 | 12.8 |
| 0.8 | 4.47 | 4.28 | 4.80 | 0.27 | -0.22 | -0.32 | 0.00 | 0.00 | 0.00 | 0.00 | 0.00 | 0.00 | 2.126 | 0.000 | 0.00 | 12.9 |
| 0.9 | 4.50 | 4.31 | 4.85 | 0.27 | -0.23 | -0.33 | 0.00 | 0.00 | 0.00 | 0.00 | 0.00 | 0.00 | 2.134 | 0.000 | 0.00 | 13.1 |
| 1.0 | 4.54 | 4.34 | 4.92 | 0.28 | -0.23 | -0.35 | 0.00 | 0.00 | 0.00 | 0.00 | 0.00 | 0.00 | 2.145 | 0.000 | 0.00 | 13.2 |
| 1.1 | 4.58 | 4.38 | 5.00 | 0.28 | -0.23 | -0.36 | 0.00 | 0.00 | 0.00 | 0.00 | 0.00 | 0.00 | 2.157 | 0.000 | 0.00 | 13.4 |
| 1.2 | 4.63 | 4.43 | 5.10 | 0.29 | -0.24 | -0.38 | 0.00 | 0.00 | 0.00 | 0.00 | 0.00 | 0.00 | 2.172 | 0.000 | 0.00 | 13.6 |
| 1.3 | 4.69 | 4.48 | 5.23 | 0.29 | -0.24 | -0.41 | 0.00 | 0.00 | 0.00 | 0.00 | 0.00 | 0.00 | 2.191 | 0.000 | 0.00 | 13.9 |
| 1.4 | 4.77 | 4.55 | 5.40 | 0.29 | -0.24 | -0.45 | 0.00 | 0.00 | 0.00 | 0.00 | 0.00 | 0.00 | 2.214 | 0.000 | 0.00 | 14.2 |
| 1.5 | 4.86 | 4.63 | 5.64 | 0.30 | -0.25 | -0.50 | 0.00 | 0.00 | 0.00 | 0.00 | 0.00 | 0.00 | 2.245 | 0.000 | 0.00 | 14.6 |
| 1.6 | 4.99 | 4.74 | 6.01 | 0.29 | -0.25 | -0.58 | 0.00 | 0.00 | 0.00 | 0.00 | 0.00 | 0.00 | 2.291 | 0.000 | 0.00 | 15.3 |
| 1.7 | 5.20 | 4.95 | 6.81 | 0.25 | -0.24 | -0.76 | 0.03 | 0.03 | 0.09 | -0.02 | -0.02 | 0.00 | 2.377 | 0.010 | 0.17 | 16.4 |
| 1.8 | 5.41 | 5.17 | 8.16 | 0.28 | -0.09 | -1.19 | 0.32 | 0.36 | 1.88 | -0.19 | 0.17 | -0.52 | 2.505 | 0.170 | 3.10 | 18.2 |
| 1.9 | 5.54 | 5.24 | 7.80 | 0.40 | -0.52 | -0.97 | 0.25 | 0.36 | 3.82 | -0.08 | 0.24 | -1.03 | 2.506 | 0.295 | 5.68 | 19.0 |
| 2.0 | 5.74 | 5.30 | 3.95 | 0.54 | -0.67 | -0.13 | 0.44 | 0.45 | 3.68 | -0.06 | -0.33 | -0.70 | 2.261 | 0.337 | 6.82 | 17.2 |
| 2.1 | 5.84 | 5.17 | 4.03 | 0.51 | -0.30 | -0.13 | 1.04 | 0.92 | 2.78 | -0.07 | -0.22 | -0.89 | 2.266 | 0.349 | 7.44 | 16.6 |
| 2.2 | 6.07 | 5.34 | 4.78 | 0.70 | -0.42 | 0.11 | 1.48 | 0.90 | 2.47 | 0.18 | -0.36 | -0.51 | 2.349 | 0.344 | 7.66 | 17.2 |
| 2.3 | 5.89 | 5.43 | 4.05 | 0.63 | 0.10 | 0.05 | 1.67 | 1.05 | 2.12 | 0.32 | -0.61 | -0.31 | 2.291 | 0.352 | 8.20 | 16.5 |
| 2.4 | 5.16 | 5.01 | 3.64 | 0.54 | 0.09 | 0.01 | 2.14 | 1.36 | 2.06 | 0.05 | 0.47 | -0.38 | 2.187 | 0.424 | 10.31 | 15.4 |
| 2.5 | 4.86 | 5.05 | 4.10 | 0.37 | -0.36 | 0.14 | 2.49 | 2.08 | 1.91 | 0.71 | 0.34 | -0.25 | 2.215 | 0.488 | 12.37 | 16.3 |
| 2.6 | 4.63 | 4.45 | 3.86 | 0.23 | -0.35 | 0.09 | 2.00 | 1.89 | 2.63 | 0.43 | -0.03 | -0.42 | 2.138 | 0.508 | 13.39 | 15.5 |
| 2.7 | 4.31 | 4.08 | 3.98 | -0.23 | -0.26 | 0.14 | 2.57 | 2.11 | 2.19 | 0.42 | 0.38 | -0.05 | 2.102 | 0.545 | 14.91 | 15.4 |
| 2.8 | 3.52 | 4.27 | 3.48 | 0.01 | -0.71 | 0.10 | 2.41 | 1.94 | 2.51 | 0.06 | 0.24 | 0.03 | 2.019 | 0.566 | 16.06 | 14.8 |
| 2.9 | 3.44 | 3.83 | 2.92 | 0.40 | -0.78 | -0.17 | 2.10 | 2.37 | 1.87 | -0.44 | -0.23 | -0.05 | 1.924 | 0.549 | 16.14 | 13.1 |
| 3.0 | 3.26 | 2.98 | 3.19 | 0.39 | -0.36 | 0.00 | 0.99 | 1.43 | 1.49 | -0.02 | -0.21 | -0.27 | 1.808 | 0.360 | 10.96 | 9.8 |
| 3.1 | 3.57 | 3.22 | 3.02 | 0.51 | -0.22 | 0.02 | 0.79 | 0.92 | 1.04 | -0.10 | -0.03 | -0.12 | 1.826 | 0.251 | 7.90 | 9.3 |
| 3.2 | 3.99 | 3.56 | 3.32 | 0.58 | -0.30 | -0.14 | 0.78 | 0.74 | 0.72 | 0.14 | 0.00 | 0.05 | 1.914 | 0.196 | 6.35 | 10.2 |
| 3.3 | 4.19 | 3.86 | 3.53 | 0.63 | -0.65 | -0.38 | 0.55 | 0.50 | 0.60 | 0.10 | 0.08 | -0.05 | 1.969 | 0.140 | 4.69 | 10.7 |
| 3.4 | 4.37 | 3.91 | 3.69 | 0.80 | -0.68 | -0.22 | 0.53 | 0.67 | 0.60 | 0.13 | -0.05 | -0.13 | 2.003 | 0.150 | 5.18 | 11.2 |
| 3.5 | 4.30 | 3.90 | 3.79 | 0.58 | -0.64 | -0.30 | 0.55 | 0.51 | 0.53 | 0.12 | 0.02 | 0.05 | 2.004 | 0.132 | 4.68 | 11.2 |
| 3.6 | 4.77 | 4.15 | 4.03 | 0.82 | -0.78 | -0.38 | 1.02 | 0.52 | 0.53 | 0.27 | -0.23 | -0.19 | 2.084 | 0.165 | 6.03 | 12.4 |
| 3.7 | 5.28 | 4.57 | 4.47 | 1.00 | -1.02 | -0.52 | 0.40 | 0.33 | 0.35 | 0.13 | -0.08 | -0.08 | 2.186 | 0.082 | 3.07 | 13.6 |
| 3.8 | 5.23 | 4.61 | 4.48 | 0.95 | -0.80 | -0.49 | 1.33 | 0.72 | 0.78 | 0.65 | -0.59 | -0.46 | 2.196 | 0.215 | 8.27 | 14.2 |
| 3.9 | 6.09 | 4.92 | 4.90 | 1.34 | -1.41 | -0.69 | 2.14 | 0.98 | 1.19 | 1.13 | -1.15 | -0.77 | 2.323 | 0.309 | 12.21 | 16.0 |
| 4.0 | 5.14 | 4.71 | 4.65 | 0.74 | -0.72 | -0.38 | 1.18 | 0.69 | 0.65 | 0.66 | -0.52 | -0.38 | 2.207 | 0.191 | 7.72 | 14.4 |
| 4.1 | 4.91 | 4.84 | 4.68 | 0.50 | -0.50 | -0.26 | 2.22 | 1.05 | 1.40 | 1.15 | -1.45 | -0.84 | 2.221 | 0.351 | 14.59 | 15.9 |
| 4.2 | 4.14 | 4.73 | 4.56 | 0.07 | 0.05 | -0.06 | 1.20 | 0.86 | 0.92 | 0.75 | -0.71 | -0.59 | 2.129 | 0.233 | 9.94 | 14.0 |
| 4.3 | 4.34 | 4.71 | 4.88 | -0.15 | 0.04 | 0.05 | 1.68 | 1.14 | 0.95 | 0.99 | -0.73 | -0.63 | 2.174 | 0.289 | 12.59 | 15.1 |
| 4.4 | 5.34 | 5.12 | 5.31 | 0.27 | -0.33 | -0.14 | 1.61 | 1.29 | 1.24 | 0.83 | -0.86 | -0.72 | 2.312 | 0.298 | 13.30 | 16.7 |
| 4.5 | 5.01 | 5.14 | 5.22 | -0.18 | 0.36 | -0.05 | 1.98 | 1.08 | 1.28 | 0.67 | -0.43 | -0.73 | 2.286 | 0.317 | 14.45 | 16.6 |
| 4.6 | 4.84 | 5.13 | 4.81 | 0.05 | 0.03 | 0.61 | 3.27 | 2.05 | 2.01 | 1.68 | -1.72 | -1.54 | 2.283 | 0.535 | 24.94 | 18.9 |
| 4.7 | 4.29 | 5.16 | 5.33 | -0.16 | 0.36 | 0.82 | 4.46 | 1.97 | 2.16 | 1.57 | -1.20 | -1.18 | 2.305 | 0.621 | 29.60 | 20.1 |
| 4.8 | 3.27 | 4.89 | 5.13 | -0.78 | 0.53 | 1.15 | 1.77 | 1.74 | 2.20 | 0.46 | -0.14 | -0.32 | 2.150 | 0.443 | 21.54 | 15.6 |
| 4.9 | 3.81 | 5.31 | 5.42 | -0.65 | 0.18 | 1.01 | 2.11 | 2.01 | 1.86 | 0.75 | -0.46 | -0.40 | 2.246 | 0.444 | 22.05 | 17.0 |
| 5.0 | 4.84 | 5.29 | 5.20 | -0.41 | -0.11 | 0.92 | 2.31 | 1.83 | 2.26 | 0.71 | -0.44 | 0.33 | 2.307 | 0.463 | 23.44 | 17.4 |
| 5.1 | 3.75 | 5.27 | 5.38 | -0.60 | 0.39 | 0.64 | 2.23 | 2.69 | 3.14 | 0.46 | -1.13 | 0.38 | 2.269 | 0.593 | 30.63 | 18.2 |
| 5.2 | 4.05 | 5.09 | 5.02 | -0.48 | 0.65 | 0.23 | 1.86 | 2.59 | 3.21 | 0.41 | -0.46 | 0.50 | 2.245 | 0.568 | 29.95 | 17.5 |
| 5.3 | 4.17 | 4.92 | 4.40 | -0.76 | 0.31 | -0.05 | 2.00 | 3.08 | 3.16 | 0.29 | -0.40 | -0.44 | 2.210 | 0.622 | 33.39 | 17.4 |
| 5.4 | 4.44 | 4.31 | 4.22 | -0.29 | 0.51 | -0.22 | 2.00 | 2.93 | 3.27 | 0.25 | -0.30 | 0.02 | 2.172 | 0.630 | 34.48 | 17.2 |
| 5.5 | 4.60 | 4.32 | 4.32 | -0.56 | 0.49 | 0.39 | 1.94 | 2.52 | 3.06 | 0.13 | -0.39 | -0.44 | 2.178 | 0.575 | 32.08 | 16.9 |
| 5.6 | 4.52 | 4.78 | 4.64 | -0.35 | 0.21 | 0.03 | 2.25 | 2.57 | 2.72 | 0.06 | -0.15 | 0.03 | 2.228 | 0.563 | 31.98 | 17.0 |
| 5.7 | 4.98 | 4.46 | 5.22 | -0.21 | 0.56 | -0.06 | 2.23 | 2.67 | 2.56 | 0.22 | -0.28 | -0.70 | 2.276 | 0.546 | 31.56 | 17.6 |
| 5.8 | 5.08 | 5.59 | 5.23 | -0.45 | 0.64 | 0.46 | 2.07 | 2.60 | 3.11 | 0.30 | -0.30 | -0.16 | 2.367 | 0.548 | 32.23 | 18.9 |
| 5.9 | 5.98 | 6.14 | 5.83 | -0.27 | 0.42 | 0.23 | 2.06 | 3.33 | 3.85 | 0.08 | -0.29 | 0.25 | 2.521 | 0.610 | 36.50 | 21.2 |
| 6.0 | 6.96 | 6.75 | 5.48 | -0.37 | 0.63 | 0.29 | 3.57 | 4.72 | 4.21 | 0.20 | -0.14 | -0.26 | 2.649 | 0.787 | 47.83 | 24.1 |
| 6.1 | 7.53 | 6.76 | 6.95 | 0.40 | 0.61 | 0.29 | 5.39 | 6.66 | 5.58 | 0.79 | -0.03 | -0.38 | 2.854 | 1.030 | 63.67 | 28.3 |
| 6.2 | 2.46 | 1.80 | 1.13 | -0.60 | -0.99 | 1.14 | 7.82 | 5.20 | 9.28 | -0.31 | 1.33 | -0.10 | 2.173 | 1.710 | 107.47 | 32.8 |
| 6.3 | 1.78 | 2.36 | 0.89 | 0.40 | 0.10 | -0.15 | 7.57 | 4.49 | 5.87 | 0.18 | 0.20 | 0.97 | 1.985 | 1.505 | 96.11 | 28.6 |
| 6.4 | 0.89 | 2.63 | 0.72 | -0.25 | 0.62 | 0.26 | 4.61 | 5.62 | 4.74 | 0.27 | -0.04 | 0.16 | 1.816 | 1.373 | 89.08 | 26.7 |
| 6.5 | 1.20 | 1.78 | 0.79 | -0.56 | -0.14 | 0.29 | 3.33 | 4.50 | 3.81 | 0.09 | -0.33 | 0.07 | 1.633 | 1.188 | 78.24 | 22.0 |
| 6.6 | 2.34 | 1.41 | 0.67 | -0.40 | 0.07 | -0.10 | 2.81 | 3.39 | 3.85 | -0.28 | -0.32 | 0.51 | 1.602 | 1.046 | 69.95 | 18.9 |
| 6.7 | 2.71 | 2.70 | 1.51 | -0.43 | -0.01 | -0.10 | 3.57 | 3.62 | 2.85 | -0.38 | -0.43 | 0.05 | 1.785 | 0.938 | 63.69 | 17.4 |
| 6.8 | 2.91 | 3.24 | 1.69 | -0.13 | 0.15 | -0.18 | 2.76 | 4.05 | 2.80 | -0.54 | -0.11 | 0.11 | 1.837 | 0.871 | 60.05 | 16.7 |
| 6.9 | 3.67 | 1.99 | 2.08 | 0.08 | 0.02 | -0.03 | 2.91 | 3.64 | 2.30 | -0.22 | -0.02 | 0.01 | 1.803 | 0.818 | 57.19 | 15.8 |
| 7.0 | 3.50 | 2.49 | 2.28 | 0.08 | 0.18 | -0.17 | 4.26 | 3.41 | 2.18 | -0.77 | -0.29 | 0.26 | 1.877 | 0.875 | 62.07 | 16.6 |
| 7.1 | 2.31 | 1.64 | 2.67 | 0.29 | -0.07 | -0.48 | 3.91 | 3.72 | 2.57 | -0.03 | -0.12 | 0.37 | 1.769 | 0.960 | 69.11 | 18.1 |
| 7.2 | 3.07 | 2.08 | 2.96 | 0.10 | 0.06 | -0.35 | 3.23 | 2.41 | 1.83 | -0.11 | -0.05 | 0.30 | 1.786 | 0.697 | 50.89 | 13.7 |
| 7.3 | 1.73 | 1.98 | 3.23 | 0.74 | -0.01 | -0.71 | 3.62 | 2.70 | 2.72 | 0.31 | -0.23 | 0.25 | 1.749 | 0.863 | 63.83 | 16.8 |
| 7.4 | 2.44 | 2.29 | 2.81 | -0.05 | 0.47 | -0.16 | 4.38 | 3.93 | 4.12 | 2.14 | -0.81 | -1.64 | 1.918 | 1.080 | 80.99 | 19.6 |
| 7.5 | 3.13 | 2.27 | 3.61 | 0.50 | 0.35 | -0.35 | 3.57 | 2.82 | 2.58 | 0.12 | -0.39 | -0.06 | 1.904 | 0.786 | 59.78 | 16.3 |
| 7.6 | 2.63 | 2.41 | 3.98 | 0.06 | 0.17 | -0.45 | 5.12 | 3.10 | 4.23 | 0.89 | 0.31 | -0.47 | 2.016 | 1.029 | 79.24 | 20.4 |
| 7.7 | 2.25 | 2.30 | 3.36 | -0.60 | -0.26 | -0.16 | 3.61 | 2.98 | 4.46 | 0.47 | 0.03 | -0.36 | 1.893 | 0.972 | 75.86 | 18.9 |
| 7.8 | -0.04 | 1.84 | 0.62 | -1.00 | 0.54 | 0.85 | 9.80 | 4.41 | 5.33 | 1.71 | -2.76 | -2.00 | 1.920 | 1.697 | 134.14 | 29.2 |
| 7.9 | -0.14 | 1.75 | 1.38 | -0.05 | 0.31 | 0.27 | 3.69 | 3.11 | 3.99 | -0.15 | -0.25 | -0.53 | 1.537 | 1.170 | 93.67 | 22.0 |
| 8.0 | 1.20 | 1.93 | 1.75 | -0.18 | 0.10 | 0.88 | 2.29 | 3.94 | 3.25 | 0.24 | 0.14 | -0.76 | 1.610 | 0.982 | 79.63 | 17.5 |
| 8.1 | -0.80 | -0.17 | -1.00 | -0.97 | 1.40 | 1.29 | 4.33 | 4.76 | 4.84 | 1.18 | -0.99 | -0.30 | 1.419 | 1.635 | 134.26 | 32.1 |
| 8.2 | 0.51 | -0.31 | -0.14 | -0.45 | 0.43 | -0.10 | 3.37 | 2.96 | 5.06 | 0.39 | -0.43 | 0.74 | 1.381 | 1.375 | 114.27 | 26.4 |
| 8.3 | 0.44 | 0.64 | 0.14 | -0.43 | 0.50 | 0.04 | 1.86 | 1.83 | 1.75 | 0.01 | -0.03 | 0.07 | 1.064 | 0.852 | 71.70 | 16.2 |
| 8.4 | 1.01 | 1.35 | 0.72 | -0.39 | 0.28 | 0.23 | 1.25 | 1.30 | 1.23 | -0.07 | 0.01 | -0.08 | 1.151 | 0.548 | 46.62 | 7.9 |
| 8.5 | 1.65 | 1.92 | 1.29 | -0.35 | 0.30 | 0.23 | 1.28 | 1.34 | 1.27 | -0.06 | -0.01 | -0.07 | 1.360 | 0.477 | 41.12 | 6.7 |
| 8.6 | 2.23 | 2.39 | 2.02 | -0.32 | 0.28 | 0.29 | 1.42 | 1.50 | 1.47 | -0.09 | 0.04 | 0.00 | 1.561 | 0.469 | 40.90 | 8.0 |
| 8.7 | 2.42 | 2.75 | 2.10 | -0.22 | 0.36 | 0.30 | 1.69 | 1.57 | 1.48 | -0.06 | -0.01 | 0.02 | 1.630 | 0.484 | 42.67 | 9.0 |
| 8.8 | 2.56 | 2.92 | 2.51 | -0.18 | 0.41 | 0.23 | 1.74 | 2.06 | 1.67 | 0.07 | 0.12 | 0.20 | 1.716 | 0.531 | 47.34 | 10.4 |
| 8.9 | 2.56 | 3.23 | 2.46 | -0.23 | 0.12 | 0.15 | 2.55 | 2.27 | 2.02 | -0.05 | 0.02 | 0.12 | 1.778 | 0.641 | 57.79 | 12.6 |
| 9.0 | 2.97 | 3.30 | 2.79 | -0.29 | 0.24 | 0.19 | 2.32 | 2.76 | 1.89 | 0.14 | 0.06 | 0.18 | 1.847 | 0.628 | 57.31 | 13.0 |
| 9.1 | 3.29 | 3.08 | 3.00 | -0.36 | 0.18 | -0.02 | 2.82 | 3.03 | 2.20 | -0.09 | 0.04 | 0.30 | 1.902 | 0.705 | 65.07 | 14.7 |
| 9.2 | 2.97 | 2.87 | 3.05 | -0.36 | 0.22 | -0.08 | 3.07 | 3.08 | 2.49 | -0.20 | -0.10 | 0.09 | 1.884 | 0.764 | 71.28 | 15.4 |
| 9.3 | 2.59 | 2.92 | 3.17 | -0.10 | 0.41 | 0.01 | 3.26 | 3.51 | 2.95 | -0.22 | -0.13 | -0.07 | 1.903 | 0.852 | 80.27 | 17.0 |
| 9.4 | 2.73 | 2.53 | 3.28 | 0.05 | 0.34 | 0.12 | 3.12 | 3.53 | 3.20 | -0.24 | 0.05 | -0.28 | 1.896 | 0.865 | 82.40 | 17.1 |
| 9.5 | 2.64 | 2.34 | 3.15 | -0.05 | 0.35 | -0.07 | 3.48 | 3.68 | 3.76 | -0.14 | 0.01 | -0.36 | 1.904 | 0.957 | 92.10 | 18.6 |
| 9.6 | 2.47 | 2.36 | 2.90 | 0.01 | 0.49 | 0.19 | 3.63 | 3.49 | 3.75 | -0.02 | 0.46 | 0.02 | 1.874 | 0.968 | 94.14 | 18.5 |
| 9.7 | 2.00 | 2.07 | 2.77 | -0.07 | 0.06 | 0.22 | 3.77 | 3.66 | 4.20 | 0.09 | 0.31 | -0.16 | 1.841 | 1.053 | 103.55 | 19.8 |
| 9.8 | 1.82 | 2.34 | 2.18 | -0.06 | 0.01 | 0.28 | 3.86 | 3.71 | 3.86 | 0.17 | 0.11 | -0.17 | 1.798 | 1.059 | 105.21 | 19.7 |
| 9.9 | 1.76 | 2.08 | 2.02 | -0.14 | 0.11 | 0.34 | 3.61 | 4.16 | 4.08 | 0.17 | 0.14 | 0.07 | 1.783 | 1.107 | 111.07 | 20.5 |
| 10.0 | 1.52 | 1.62 | 1.41 | -0.08 | 0.07 | 0.21 | 3.79 | 4.05 | 4.44 | -0.08 | 0.08 | 0.08 | 1.715 | 1.194 | 121.00 | 22.0 |
| 10.1 | 1.51 | 1.34 | 1.23 | -0.10 | 0.12 | 0.19 | 3.36 | 4.07 | 3.94 | 0.06 | 0.26 | 0.06 | 1.642 | 1.154 | 118.15 | 21.0 |
| 10.2 | 1.39 | 1.34 | 1.42 | -0.24 | 0.04 | 0.11 | 3.54 | 3.55 | 3.71 | -0.03 | 0.10 | 0.28 | 1.618 | 1.113 | 115.03 | 20.0 |
| 10.3 | 1.34 | 0.93 | 1.01 | -0.14 | -0.05 | 0.06 | 3.15 | 3.71 | 3.46 | 0.01 | 0.18 | -0.15 | 1.534 | 1.121 | 117.07 | 20.1 |
| 10.4 | 1.44 | 1.32 | 1.28 | 0.12 | -0.16 | 0.35 | 3.38 | 3.67 | 3.56 | -0.15 | 0.03 | 0.22 | 1.602 | 1.104 | 116.36 | 19.9 |
| 10.5 | 1.10 | 0.92 | 0.84 | -0.21 | -0.14 | 0.14 | 3.48 | 3.71 | 3.58 | 0.04 | -0.08 | 0.24 | 1.527 | 1.174 | 124.98 | 21.4 |
| 10.6 | 1.31 | 0.85 | 0.61 | -0.16 | 0.13 | 0.13 | 3.51 | 3.63 | 3.57 | 0.09 | -0.01 | 0.28 | 1.518 | 1.175 | 126.25 | 21.5 |
| 10.7 | 1.19 | 0.82 | 0.84 | -0.02 | 0.01 | -0.05 | 3.81 | 3.65 | 3.07 | 0.03 | 0.13 | 0.24 | 1.513 | 1.159 | 125.69 | 20.9 |
| 10.8 | 0.83 | 0.66 | 0.93 | -0.09 | 0.28 | -0.04 | 3.36 | 3.51 | 3.38 | 0.01 | -0.06 | 0.09 | 1.470 | 1.163 | 127.29 | 21.2 |
| 10.9 | 1.10 | 1.02 | 0.90 | -0.08 | -0.02 | 0.08 | 3.49 | 3.46 | 3.22 | 0.00 | 0.21 | 0.18 | 1.508 | 1.125 | 124.25 | 20.2 |
| 11.0 | 0.83 | 0.45 | 0.84 | -0.18 | -0.03 | -0.14 | 3.57 | 3.03 | 3.00 | 0.21 | 0.02 | 0.01 | 1.412 | 1.134 | 126.46 | 20.5 |
| 11.1 | 0.63 | 0.51 | 0.75 | -0.31 | 0.04 | -0.16 | 3.49 | 3.50 | 3.40 | -0.17 | -0.16 | -0.08 | 1.441 | 1.202 | 135.20 | 22.3 |
| 11.2 | 0.74 | 0.48 | 0.71 | -0.21 | -0.03 | 0.11 | 3.31 | 3.16 | 3.22 | 0.01 | -0.01 | 0.02 | 1.402 | 1.151 | 130.63 | 21.0 |
| 11.3 | 0.42 | 0.31 | 0.72 | -0.14 | 0.11 | -0.06 | 3.42 | 3.14 | 3.18 | -0.25 | -0.06 | 0.01 | 1.373 | 1.183 | 135.50 | 22.0 |
| 11.4 | 0.40 | 0.38 | 0.39 | 0.00 | 0.15 | 0.03 | 3.49 | 3.10 | 3.21 | -0.09 | -0.17 | 0.06 | 1.356 | 1.204 | 139.12 | 22.5 |
| 11.5 | 0.47 | 0.56 | 0.74 | 0.07 | 0.08 | 0.04 | 3.07 | 2.88 | 3.17 | -0.18 | -0.12 | 0.02 | 1.358 | 1.119 | 130.47 | 20.3 |
| 11.6 | 0.51 | 0.33 | 0.63 | 0.04 | 0.05 | 0.16 | 3.13 | 2.99 | 3.01 | 0.01 | 0.04 | 0.07 | 1.336 | 1.139 | 133.89 | 20.9 |
| 12.0 | 0.50 | 0.31 | 0.31 | -0.06 | 0.07 | -0.08 | 3.04 | 2.99 | 2.80 | 0.14 | -0.18 | 0.11 | 1.293 | 1.139 | 138.52 | 21.1 |
| 12.5 | 0.22 | 0.30 | 0.34 | -0.03 | 0.03 | -0.07 | 3.00 | 2.86 | 3.04 | -0.04 | 0.26 | 0.03 | 1.278 | 1.161 | 147.14 | 21.8 |
| 13.0 | -0.11 | -0.30 | -0.27 | -0.08 | 0.17 | 0.11 | 2.78 | 2.66 | 2.51 | -0.14 | 0.00 | -0.04 | 1.103 | 1.201 | 158.20 | 24.9 |
| 13.5 | -0.62 | -0.47 | -0.34 | -0.08 | 0.14 | -0.01 | 2.25 | 2.22 | 2.25 | -0.08 | 0.02 | -0.04 | 0.952 | 1.177 | 161.01 | 26.8 |
| 14.0 | -0.57 | -0.48 | -0.49 | 0.05 | -0.07 | 0.04 | 2.21 | 2.06 | 2.03 | -0.20 | 0.07 | 0.10 | 0.909 | 1.157 | 164.14 | 27.0 |
| 14.5 | -0.45 | -0.43 | -0.43 | -0.02 | 0.06 | -0.05 | 1.67 | 1.62 | 1.74 | -0.13 | 0.02 | 0.08 | 0.804 | 1.042 | 153.16 | 26.0 |
| 15.0 | -0.36 | -0.34 | -0.37 | -0.03 | 0.07 | 0.01 | 1.31 | 1.37 | 1.29 | -0.06 | 0.08 | -0.01 | 0.712 | 0.930 | 141.44 | 25.1 |
| 15.5 | -0.33 | -0.29 | -0.17 | 0.01 | 0.02 | -0.04 | 1.26 | 1.25 | 1.23 | -0.13 | 0.14 | 0.04 | 0.710 | 0.876 | 137.60 | 23.2 |
| 16.0 | -0.17 | -0.11 | -0.06 | 0.03 | 0.03 | -0.05 | 1.02 | 1.07 | 1.07 | -0.05 | 0.07 | -0.01 | 0.687 | 0.765 | 124.05 | 20.0 |
| 16.5 | -0.04 | -0.12 | -0.11 | -0.03 | -0.07 | 0.01 | 0.96 | 1.05 | 1.04 | -0.06 | 0.03 | 0.04 | 0.683 | 0.746 | 124.74 | 19.4 |
| 17.0 | 0.11 | 0.15 | 0.07 | -0.03 | -0.02 | -0.04 | 0.99 | 0.98 | 1.03 | -0.05 | 0.05 | -0.06 | 0.746 | 0.669 | 115.34 | 14.7 |
| 17.5 | 0.09 | 0.10 | 0.10 | 0.05 | 0.02 | 0.00 | 0.80 | 0.89 | 0.85 | -0.08 | -0.01 | 0.04 | 0.690 | 0.615 | 109.00 | 14.6 |
| 18.0 | 0.00 | 0.11 | 0.17 | 0.04 | -0.02 | 0.08 | 0.91 | 1.05 | 1.03 | -0.05 | 0.03 | 0.06 | 0.740 | 0.673 | 122.73 | 15.2 |
| 18.5 | 0.11 | 0.18 | 0.19 | 0.04 | -0.02 | 0.01 | 0.93 | 1.01 | 0.95 | 0.01 | 0.01 | -0.01 | 0.754 | 0.637 | 119.46 | 13.4 |
| 19.0 | 0.01 | -0.14 | -0.14 | 0.05 | -0.05 | -0.02 | 0.88 | 0.87 | 0.99 | -0.06 | -0.02 | 0.05 | 0.644 | 0.710 | 136.81 | 19.7 |
| 19.5 | -0.01 | 0.04 | -0.02 | -0.02 | -0.02 | 0.05 | 0.73 | 0.70 | 0.77 | -0.06 | 0.05 | 0.02 | 0.607 | 0.605 | 119.59 | 17.8 |
| 20.0 | 0.03 | -0.04 | -0.01 | -0.01 | 0.00 | -0.01 | 0.72 | 0.72 | 0.73 | -0.01 | 0.00 | 0.02 | 0.596 | 0.604 | 122.46 | 18.1 |
| 20.5 | 0.11 | 0.10 | 0.07 | -0.01 | -0.03 | -0.02 | 0.60 | 0.61 | 0.56 | 0.02 | 0.02 | 0.03 | 0.588 | 0.502 | 104.23 | 15.2 |
| 21.0 | 0.07 | 0.03 | 0.04 | -0.01 | -0.02 | -0.03 | 0.52 | 0.59 | 0.51 | -0.01 | 0.03 | 0.01 | 0.542 | 0.498 | 106.05 | 17.4 |
| 21.5 | 0.10 | 0.05 | 0.10 | 0.01 | -0.03 | -0.02 | 0.49 | 0.47 | 0.47 | -0.03 | -0.01 | -0.02 | 0.532 | 0.446 | 97.17 | 16.5 |
| 22.0 | 0.13 | 0.08 | 0.11 | 0.00 | -0.02 | 0.00 | 0.41 | 0.40 | 0.43 | -0.02 | 0.00 | -0.02 | 0.515 | 0.398 | 88.77 | 16.1 |
| 22.5 | 0.15 | 0.14 | 0.14 | 0.01 | -0.01 | 0.01 | 0.36 | 0.31 | 0.35 | -0.02 | 0.00 | 0.00 | 0.507 | 0.334 | 76.20 | 14.9 |
| 23.0 | 0.17 | 0.19 | 0.15 | 0.03 | 0.00 | -0.02 | 0.31 | 0.29 | 0.30 | -0.02 | 0.00 | 0.00 | 0.508 | 0.296 | 69.04 | 14.0 |
| 23.5 | 0.19 | 0.19 | 0.19 | 0.00 | 0.00 | -0.01 | 0.30 | 0.28 | 0.28 | 0.00 | -0.01 | 0.00 | 0.518 | 0.274 | 65.17 | 12.9 |
| 24.0 | 0.24 | 0.27 | 0.23 | 0.01 | 0.00 | -0.01 | 0.27 | 0.24 | 0.29 | 0.01 | 0.01 | -0.01 | 0.552 | 0.242 | 58.96 | 10.5 |
| 24.5 | 0.27 | 0.28 | 0.27 | 0.01 | -0.01 | 0.01 | 0.25 | 0.25 | 0.25 | 0.00 | 0.00 | -0.01 | 0.567 | 0.219 | 54.27 | 9.4 |

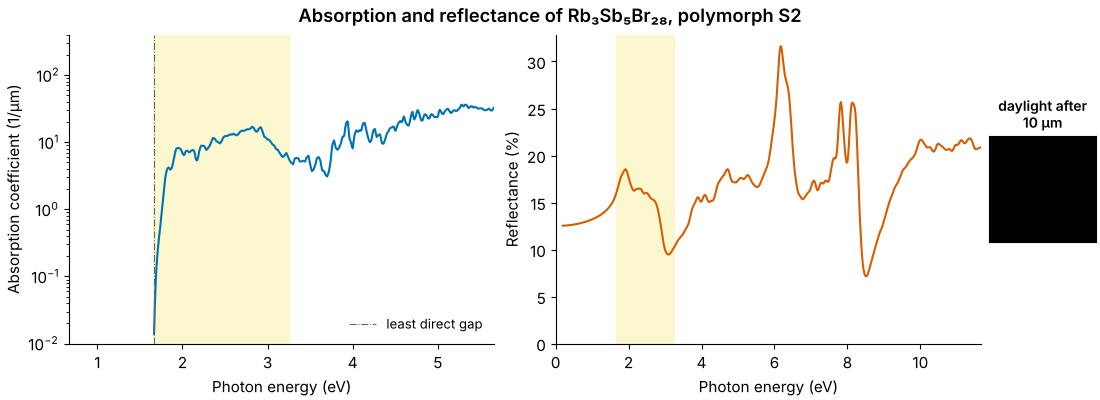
The absorption coefficient of the mean permittivity (left), and the reflectance face on as a mean over polarisations, smoothed by 0.05 eV (middle), moved up by 0.67 eV to HSE06's gap. Yellow marks the visible range. The square is the colour of daylight after 10 µm of the crystal, with no loss to reflection.

Daylight that has passed 10 µm of the crystal has the CIELAB coordinates L* 0, a* 0, b* 0, which is black. With no shift it has L* 0, a* 0, b* 0, which is black. Daylight and the eye are the CIE's standards, D65 and the observer of 1931.

These are the most prominent peaks of the mean ε₂ between bands below 12 eV, after smoothing by 0.1 eV. The shares are those of the transitions within 0.25 eV of each, by the shells on which they start and end.

| Energy (eV) | ε₂ | Largest shares |
| --- | --- | --- |
| 2.70 | 2.18 | Br p → Br p 68% and Br p → Sb s 25% |
| 6.20 | 6.41 | Br p → Br p 41%, Br p → Sb p 24% and Br p → Sb s 10% |
| 7.76 | 4.16 | Br p → Sb p 37% and Br p → Br p 35% |
| 9.96 | 3.97 | Br p → Rb d 27%, Br p → Br d 26% and Br p → Br p 19% |

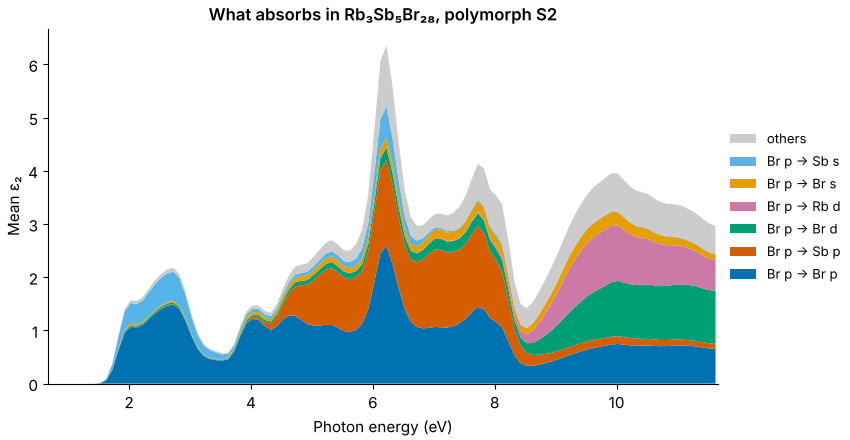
The mean ε₂, moved up by 0.67 eV to HSE06's gap, smoothed by 0.1 eV and split by the shells on which its transitions start and end. The shares are those at the coarser mesh's points, by the states' weights in the atoms' spheres.

#### Energy loss and films

A fast electron loses energy in proportion to −Im(1/ε), which peaks at a plasmon, where ε₁ passes through zero. A peak at which ε₁ stays far from zero comes from transitions between bands, and the main plasmon can lie above the range shown. Local fields, which are left out, move such peaks, and transitions above 30 eV count here only by their static part.

A free-standing film of thickness d passes the share |(1 − r²) e^(iδ) / (1 − r² e^(2iδ))|² of the light, with r = (√ε − 1)/(√ε + 1) and δ = 2π √ε d/λ. The table gives it in %, for the mean permittivity.

| Wavelength (nm) | 50 nm | 200 nm | 1000 nm |
| --- | --- | --- | --- |
| 193 | 0.7 | 0.0 | 0.0 |
| 248 | 24.6 | 0.7 | 0.0 |
| 355 | 52.5 | 26.7 | 0.4 |
| 405 | 47.6 | 13.7 | 0.0 |
| 486 | 33.4 | 5.7 | 0.0 |
| 589 | 41.0 | 15.2 | 0.0 |
| 656 | 41.0 | 21.7 | 0.5 |
| 1064 | 79.4 | 82.0 | 96.4 |
| 1550 | 89.3 | 59.9 | 73.6 |
| 2500 | 95.6 | 66.4 | 68.3 |

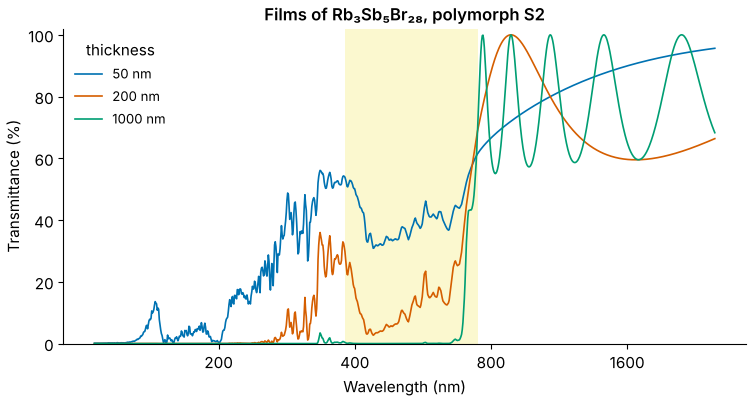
The transmittance of free-standing films of fine grains, with their interference fringes, moved up by 0.67 eV to HSE06's gap. Yellow marks the visible range.

#### Refractive index

Under the gap the principal indices are the roots of the tensor's eigenvalues, and the birefringence is the greatest less the least. The lattice's part, which lowers the index in the infrared, is left out.

| Wavelength (nm) | Least | Middle | Greatest | Mean | Birefringence |
| --- | --- | --- | --- | --- | --- |
| 1064 | 2.040 | 2.131 | 2.320 | 2.164 | 0.280 |
| 1550 | 2.014 | 2.093 | 2.262 | 2.123 | 0.248 |
| 2500 | 2.002 | 2.075 | 2.238 | 2.105 | 0.236 |
| 5000 | 1.996 | 2.068 | 2.227 | 2.097 | 0.231 |

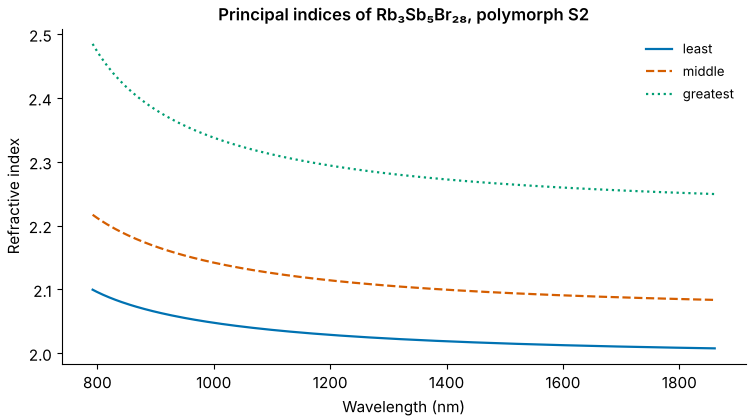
The three principal refractive indices where the crystal doesn't absorb by direct transitions, moved up by 0.67 eV to HSE06's gap. The lattice's part is left out.

Up to 1.25 eV the mean permittivity fits Sellmeier's form n² = 3.4068 + 0.9895 λ²/(λ² − 0.26261), with λ in µm, and misses by 2.7e-04 as a root mean square. From it come the group index, n − λ dn/dλ, and the dispersion of the group velocity, λ³/(2πc²) d²n/dλ². The lattice's part, which turns the dispersion negative in the infrared, is left out.

| Wavelength (nm) | Index | Group index | Dispersion (fs²/mm) |
| --- | --- | --- | --- |
| 1064 | 2.167 | 2.346 | 1396 |
| 1550 | 2.125 | 2.190 | 609 |
| 2500 | 2.107 | 2.129 | 301 |

#### Excitons

The gap is indirect, so this is the exciton between the two band edges, and not the one that light makes directly. The band structure's run gave the edges' curvatures along x, y and z, as inverse masses in units of the free electron's: 0.210, 0.352, 0.094 for holes and 1.155, 1.438, 0.241 for electrons. Their means are 0.219 and 0.945, so the reduced mass is μ = 1/(0.219 + 0.945) = 0.860. With the electronic permittivity ε = 4.40, the hydrogen model binds an exciton by 13.606 eV × μ/ε² = 605 meV, at a radius of 0.529 Å × ε/μ = 2.7 Å. That radius is under 8 Å, the least at which the model is trusted here, so the number only says that the exciton is tightly bound.

#### As a solar absorber

A film of thickness d with a mirror behind it absorbs the share 1 − exp(−2αd) of each energy in the standard spectrum AM1.5G (ASTM G173, 1000 W/m²), which gives its short-circuit current J. Its dark current is taken as the emission of a perfect absorber with its gap of 1.5749 eV, without spin–orbit coupling, at 300 K: J₀ = 2πq (kT)³ (x² + 2x + 2) exp(−x)/(h³c²) = 3.66e-21 mA/cm², with q the electron's charge and x the gap over kT. So a weak edge lowers the current, and isn't allowed to raise the open-circuit voltage, V = kT ln(J/J₀ + 1)/q. The efficiency is the greatest power on the diode's curve, J × V × the fill factor, over the sunlight's. All the sunlight above the gap would give 26.4 mA/cm² and 31.0%, which is Shockley and Queisser's limit. Defects, reflection and transport are left out.

| Thickness (nm) | J (mA/cm²) | Share of the light above the gap (%) | V (V) | Fill factor | Efficiency (%) |
| --- | --- | --- | --- | --- | --- |
| 50 | 11.33 | 43 | 1.279 | 0.903 | 13.1 |
| 100 | 16.02 | 61 | 1.288 | 0.903 | 18.6 |
| 200 | 19.37 | 73 | 1.293 | 0.903 | 22.6 |
| 500 | 21.21 | 80 | 1.295 | 0.904 | 24.8 |
| 1000 | 21.86 | 83 | 1.296 | 0.904 | 25.6 |
| 2000 | 22.39 | 85 | 1.297 | 0.904 | 26.2 |
| 5000 | 22.91 | 87 | 1.297 | 0.904 | 26.9 |

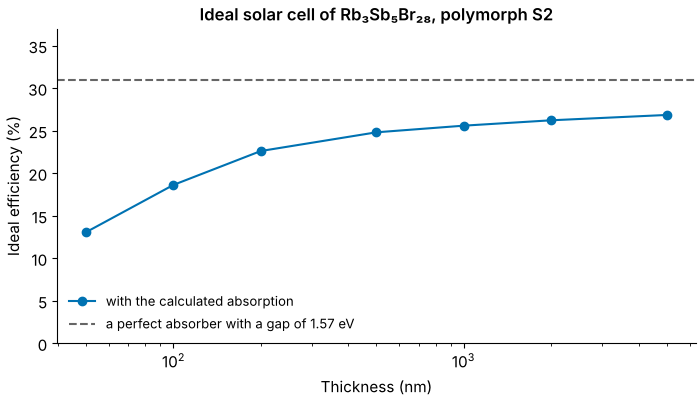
An ideal solar cell's efficiency against the film's thickness, with two passes of the light and a perfect absorber's dark current.

#### Error bars

Each value was found again from the coarser mesh's spectrum, and with the gap raised by its own error bar. Its error bar is the root of the sum of the two changes' squares. That covers the sampling of the Brillouin zone alone, and not along a₂ and a₃, where both meshes have the same count. The last column has each value with r²SCAN+rVV10's own gap, and so shows how much it hangs on the functional. Neither covers excitons, local fields or the lattice's motion.

|  | Finer mesh | Coarser mesh | Gap raised by its error bar | ± | With no shift |
| --- | --- | --- | --- | --- | --- |
| Mean electronic permittivity after the shift | 4.396 | 4.387 | 4.383 | 0.016 | 4.927 |
| Least principal permittivity | 3.979 | 3.971 | 3.968 | 0.013 | 4.369 |
| Greatest principal permittivity | 4.945 | 4.932 | 4.928 | 0.021 | 5.647 |
| Mean index at 1064 nm | 2.1636 | 2.1620 | 2.1586 | 0.0053 | – |
| Birefringence at 1064 nm without local fields | 0.2796 | 0.2798 | 0.2764 | 0.0032 | – |
| Energy at which absorption first reaches 1 per µm (eV) | 1.761 | 1.744 | 1.782 | 0.027 | 1.104 |
| Absorption 0.5 eV above the least direct gap (1/µm) | 5.32 | 5.96 | 5.36 | 0.64 | 3.43 |
| Absorption 1 eV above the least direct gap (1/µm) | 13.72 | 13.76 | 13.84 | 0.13 | 10.07 |
| Ideal solar efficiency of a 500 nm film (%) | 24.81 | 25.25 | 24.52 | 0.53 | 24.79 |
| Ideal solar efficiency of a 2 µm film (%) | 26.23 | 26.59 | 25.94 | 0.46 | 25.95 |
| Solar limit of a perfect absorber with the same gap (%) | 31.00 | 31.00 | 30.60 | 0.40 | 29.44 |
| Reflectance at 589 nm (%) | 16.57 | 16.50 | 16.46 | 0.13 | 15.17 |

The error bar of HSE06's gaps is the 0.0213 eV between its two meshes, and covers the mesh alone.

#### Limits

The least gap is 0.09 eV under the least direct one, and absorption between the two, which needs a phonon, is left out.

The shift rests on HSE06. Another hybrid can give another gap, which the error bars don't cover.

The exciton's radius is too small for the hydrogen model, so its binding is only a rough size.

Local fields differ between the axes, so they can change the birefringence by far more than its error bar here. A self-consistent response to a field includes them, and this spectrum doesn't.



Further known sources of error: the limited number of empty bands.

## Carrier masses of Rb3Sb5Br28 (S2)

The bands are VASP's, in r²SCAN, with a Hubbard U where the polymorph has one.

The values are those of state S2, which stands for the polymorph.

### The bands

The cell, in Å, is the one relaxed in r²SCAN+rVV10, with 36 atoms. Tensors below are in its Cartesian frame, directions in square brackets are the nearest short multiples of its vectors, within 8°, and k-points are fractions of its reciprocal vectors.

```
    9.1771    -0.0298     0.0250
    4.2536    12.0631     0.0940
    4.0260     4.3082    11.3793
```

The density was found in r²SCAN without spin–orbit coupling, in VASP, with plane waves to 500 eV on a 3×3×3 mesh. rVV10, which serves the forces, is left out.

VASP printed these iterations, with the energy, its change and the residuals:

```
       N       E                     dE             d eps       ncg     rms          rms(c)
DAV:   1    -0.575979233774E+03   -0.57598E+03   -0.87658E+00  9040   0.299E+01    0.950E+00
DAV:   2    -0.575192698265E+03    0.78654E+00   -0.25483E+00  8432   0.207E+01    0.606E+00
DAV:   3    -0.575155340163E+03    0.37358E-01   -0.10699E+00  9120   0.938E+00    0.112E+00
DAV:   4    -0.575142297556E+03    0.13043E-01   -0.28486E-01  8512   0.487E+00    0.120E+00
DAV:   5    -0.575139670500E+03    0.26271E-02   -0.44338E-02  9640   0.161E+00    0.151E+00
DAV:   6    -0.575140224602E+03   -0.55410E-03   -0.16898E-02  9240   0.101E+00    0.257E-01
DAV:   7    -0.575140128863E+03    0.95739E-04   -0.52301E-03  9048   0.426E-01    0.223E-01
DAV:   8    -0.575140126923E+03    0.19396E-05   -0.12309E-03  6784   0.185E-01    0.927E-02
DAV:   9    -0.575140232356E+03   -0.10543E-03   -0.73275E-04  5664   0.190E-01    0.394E-02
DAV:  10    -0.575140293325E+03   -0.60969E-04   -0.56466E-04  4368   0.186E-01    0.534E-02
DAV:  11    -0.575140293069E+03    0.25624E-06   -0.86494E-05  3152   0.142E-01    0.420E-02
DAV:  12    -0.575140296858E+03   -0.37891E-05   -0.69364E-05  3136   0.145E-01
   1 F= -.57514030E+03 E0= -.57514030E+03  d E =-.668507E-18
```

Transport needs the bands' slopes within a few kT of each edge, which a uniform mesh smooths over where a valley is narrow. So the levels were found on a 6×4×4 mesh, and its spacing was then halved, up to three times, wherever a band bends sharply near an edge. That gave 85 distinct k-points, 52 of them on the uniform mesh. 29 valence and 3 conduction bands come within 1.2 eV of the edges, and BoltzTraP2 fitted each by a Fourier series that reaches 94 Å in real space. The density, the levels and the fit took 10185 s on 16 CPUs (AMD EPYC).

These are the levels in eV that VASP returned at those k-points, beginning with the nearest to either edge. V1 is the highest valence level and C1 the lowest conduction level.

| k | V3 | V2 | V1 | C1 | C2 | C3 |
| --- | --- | --- | --- | --- | --- | --- |
| (0.5, 0.5, 0.5) | −0.4819 | −0.3842 | −0.3086 | 0.8507 | 0.9359 | 1.0054 |
| (0, 0, 0) | −0.5854 | −0.4847 | −0.4179 | 0.5793 | 1.0295 | 1.0865 |
| (0, 0, 0.125) | −0.5855 | −0.4866 | −0.4178 | 0.5833 | 1.0220 | 1.0954 |
| (0.5, 0.5, 0.25) | −0.4819 | −0.3874 | −0.3155 | 0.8517 | 0.9315 | 1.0047 |
| (0.5, 0.5, 0) | −0.4825 | −0.3886 | −0.3219 | 0.8519 | 0.9271 | 1.0040 |
| (0, 0, 0.25) | −0.5856 | −0.4903 | −0.4177 | 0.5927 | 1.0094 | 1.1115 |
| (0.083, 0, 0.125) | −0.5764 | −0.4852 | −0.4158 | 0.5946 | 1.0244 | 1.0882 |
| (0.083, 0, 0) | −0.5767 | −0.4809 | −0.4160 | 0.5956 | 1.0244 | 1.0837 |
| (0, 0.125, −0.125) | −0.5872 | −0.4962 | −0.4113 | 0.5984 | 1.0140 | 1.0934 |
| (0.5, 0.25, 0.5) | −0.4798 | −0.3881 | −0.3279 | 0.8221 | 0.9347 | 1.0223 |
| (0.333, 0.5, 0.5) | −0.4957 | −0.4199 | −0.3284 | 0.8371 | 0.9255 | 1.0201 |
| (0.5, 0.25, 0.25) | −0.4828 | −0.3835 | −0.3284 | 0.8323 | 0.9386 | 1.0209 |
| (0, 0.125, 0) | −0.5859 | −0.4879 | −0.4111 | 0.5994 | 1.0219 | 1.0796 |
| (0.083, 0, 0.25) | −0.5778 | −0.4905 | −0.4155 | 0.5998 | 1.0146 | 1.1031 |
| (0, 0, 0.375) | −0.5857 | −0.4926 | −0.4175 | 0.6016 | 1.0001 | 1.1241 |
| (0.083, 0, −0.125) | −0.5779 | −0.4807 | −0.4159 | 0.6025 | 1.0122 | 1.0946 |
| (0.083, 0.125, 0) | −0.5762 | −0.4787 | −0.4095 | 0.6033 | 1.0188 | 1.0816 |
| (0.333, 0.5, 0.25) | −0.4818 | −0.4249 | −0.3329 | 0.8325 | 0.9119 | 1.0243 |
| (0, 0, 0.5) | −0.5859 | −0.4929 | −0.4174 | 0.6051 | 0.9969 | 1.1288 |
| (0.5, 0.25, −0.25) | −0.4813 | −0.3893 | −0.3346 | 0.8253 | 0.9285 | 1.0210 |
| (0.333, 0.5, −0.25) | −0.4995 | −0.4284 | −0.3347 | 0.8322 | 0.9331 | 1.0179 |
| (0, 0.125, −0.25) | −0.5887 | −0.5000 | −0.4113 | 0.6059 | 1.0051 | 1.1070 |
| (0.083, 0.125, −0.125) | −0.5778 | −0.4871 | −0.4097 | 0.6060 | 1.0077 | 1.0957 |
| (0.5, 0.25, 0) | −0.4826 | −0.3842 | −0.3356 | 0.8357 | 0.9319 | 1.0198 |
| (0.083, 0, 0.375) | −0.5784 | −0.4936 | −0.4153 | 0.6079 | 1.0042 | 1.1163 |
| (0.083, 0.125, 0.125) | −0.5751 | −0.4749 | −0.4089 | 0.6084 | 1.0234 | 1.0766 |
| (0.333, 0.5, 0) | −0.4893 | −0.4308 | −0.3382 | 0.8268 | 0.9183 | 1.0237 |
| (0, 0.125, 0.125) | −0.5857 | −0.4815 | −0.4106 | 0.6090 | 1.0196 | 1.0783 |
| (0.083, 0, −0.25) | −0.5770 | −0.4848 | −0.4155 | 0.6108 | 1.0003 | 1.1093 |
| (0.083, 0, 0.5) | −0.5770 | −0.4931 | −0.4153 | 0.6143 | 0.9969 | 1.1224 |
| (0.083, 0.125, −0.25) | −0.5780 | −0.4938 | −0.4095 | 0.6147 | 0.9992 | 1.1081 |
| (0.083, 0, −0.375) | −0.5760 | −0.4899 | −0.4153 | 0.6156 | 0.9950 | 1.1197 |
| (0, 0.125, −0.375) | −0.5889 | −0.4965 | −0.4110 | 0.6173 | 0.9988 | 1.1143 |
| (0.5, 0, 0) | −0.4847 | −0.3823 | −0.3474 | 0.8226 | 0.9345 | 1.0350 |
| (0.083, 0.125, 0.25) | −0.5764 | −0.4768 | −0.4083 | 0.6182 | 1.0157 | 1.0868 |
| (0.333, 0.25, 0.5) | −0.5011 | −0.4217 | −0.3479 | 0.7543 | 0.9772 | 1.0419 |
| (0.5, 0, 0.25) | −0.4831 | −0.3867 | −0.3480 | 0.8109 | 0.9329 | 1.0351 |
| (0.5, 0, 0.5) | −0.4808 | −0.3934 | −0.3490 | 0.8002 | 0.9308 | 1.0355 |
| (0.333, 0.25, 0.25) | −0.4853 | −0.4145 | −0.3495 | 0.7586 | 0.9756 | 1.0378 |
| (0, 0.125, 0.25) | −0.5861 | −0.4804 | −0.4103 | 0.6211 | 1.0084 | 1.0905 |
| (0.333, −0.25, 0.5) | −0.4909 | −0.4275 | −0.3506 | 0.7969 | 0.9375 | 1.0336 |
| (0.333, −0.25, −0.25) | −0.4975 | −0.4225 | −0.3513 | 0.8212 | 0.9362 | 1.0259 |
| (0.083, 0.125, −0.375) | −0.5788 | −0.4936 | −0.4092 | 0.6240 | 0.9959 | 1.1138 |
| (0.333, −0.25, 0.25) | −0.4878 | −0.4296 | −0.3535 | 0.7957 | 0.9313 | 1.0337 |
| (0.333, −0.25, 0) | −0.4927 | −0.4252 | −0.3549 | 0.8193 | 0.9303 | 1.0261 |
| (0, 0.125, 0.5) | −0.5880 | −0.4896 | −0.4107 | 0.6263 | 0.9964 | 1.1133 |
| (0.083, 0.125, 0.375) | −0.5788 | −0.4822 | −0.4084 | 0.6265 | 1.0053 | 1.1011 |
| (0.333, 0.25, −0.25) | −0.5017 | −0.4284 | −0.3565 | 0.7535 | 0.9655 | 1.0481 |
| (0.333, 0.25, 0) | −0.4879 | −0.4206 | −0.3572 | 0.7575 | 0.9640 | 1.0443 |
| (0, 0.125, 0.375) | −0.5869 | −0.4837 | −0.4104 | 0.6282 | 0.9993 | 1.1043 |
| (0.083, 0.125, 0.5) | −0.5798 | −0.4885 | −0.4089 | 0.6288 | 0.9981 | 1.1112 |
| (0.167, 0, 0.25) | −0.5505 | −0.4786 | −0.4077 | 0.6322 | 1.0119 | 1.0869 |
| (0.167, 0.5, 0.5) | −0.5559 | −0.4582 | −0.3633 | 0.8310 | 0.9061 | 1.0319 |
| (0.167, 0.5, 0.25) | −0.5447 | −0.4713 | −0.3639 | 0.8183 | 0.8812 | 1.0486 |
| (0.167, 0.5, 0) | −0.5498 | −0.4929 | −0.3644 | 0.8045 | 0.8864 | 1.0539 |
| (0.167, 0.5, −0.25) | −0.5603 | −0.4777 | −0.3645 | 0.8170 | 0.9119 | 1.0368 |
| (0.167, 0, 0) | −0.5483 | −0.4690 | −0.4092 | 0.6394 | 1.0103 | 1.0753 |
| (0.167, 0, 0.5) | −0.5534 | −0.4857 | −0.4080 | 0.6410 | 0.9950 | 1.1050 |
| (0.083, 0.5, 0) | −0.5922 | −0.5072 | −0.3715 | 0.8082 | 0.8655 | 1.0637 |
| (0.083, 0.5, 0.125) | −0.5861 | −0.4987 | −0.3718 | 0.8138 | 0.8620 | 1.0618 |
| (0.333, 0, 0.25) | −0.4948 | −0.4186 | −0.3729 | 0.7403 | 0.9746 | 1.0498 |
| (0.333, 0, 0.5) | −0.4992 | −0.4285 | −0.3737 | 0.7317 | 0.9687 | 1.0585 |
| (0, 0.5, 0) | −0.6085 | −0.5123 | −0.3739 | 0.8140 | 0.8537 | 1.0672 |
| (0, 0.5, 0.125) | −0.6066 | −0.5049 | −0.3742 | 0.8170 | 0.8595 | 1.0627 |
| (0, 0.5, 0.25) | −0.6018 | −0.4877 | −0.3750 | 0.8255 | 0.8729 | 1.0514 |
| (0.333, 0, 0) | −0.4911 | −0.4153 | −0.3750 | 0.7570 | 0.9669 | 1.0493 |
| (0, 0.5, 0.5) | −0.5955 | −0.4651 | −0.3761 | 0.8412 | 0.8905 | 1.0334 |
| (0.333, 0, −0.25) | −0.4952 | −0.4225 | −0.3762 | 0.7474 | 0.9614 | 1.0579 |
| (0.083, −0.375, 0) | −0.5926 | −0.5058 | −0.3771 | 0.7667 | 0.9071 | 1.0629 |
| (0.083, −0.375, 0.125) | −0.5913 | −0.5076 | −0.3773 | 0.7578 | 0.9122 | 1.0663 |
| (0.167, 0, −0.25) | −0.5537 | −0.4734 | −0.4095 | 0.6485 | 0.9898 | 1.0967 |
| (0, 0.375, 0) | −0.5994 | −0.5071 | −0.3800 | 0.7381 | 0.9234 | 1.0674 |
| (0, 0.375, −0.125) | −0.6042 | −0.5104 | −0.3802 | 0.7342 | 0.9303 | 1.0688 |
| (0.167, −0.25, −0.25) | −0.5589 | −0.4682 | −0.3837 | 0.7523 | 0.9637 | 1.0426 |
| (0.167, −0.25, 0.5) | −0.5515 | −0.4750 | −0.3840 | 0.7298 | 0.9692 | 1.0561 |
| (0.167, 0.25, 0.25) | −0.5461 | −0.4564 | −0.3841 | 0.6819 | 1.0009 | 1.0551 |
| (0.167, 0.25, 0.5) | −0.5578 | −0.4697 | −0.3843 | 0.6910 | 0.9958 | 1.0685 |
| (0.167, −0.25, 0) | −0.5535 | −0.4875 | −0.3844 | 0.7315 | 0.9588 | 1.0537 |
| (0.167, −0.25, 0.25) | −0.5501 | −0.4933 | −0.3845 | 0.7120 | 0.9628 | 1.0662 |
| (0, 0.25, 0) | −0.5898 | −0.4965 | −0.3952 | 0.6560 | 0.9885 | 1.0703 |
| (0.167, 0.25, 0) | −0.5461 | −0.4711 | −0.3872 | 0.6681 | 0.9892 | 1.0677 |
| (0.167, 0.25, −0.25) | −0.5567 | −0.4869 | −0.3874 | 0.6779 | 0.9861 | 1.0788 |
| (0, 0.25, −0.25) | −0.5960 | −0.5043 | −0.3956 | 0.6591 | 0.9883 | 1.0834 |
| (0, 0.25, 0.25) | −0.5880 | −0.4744 | −0.3948 | 0.6837 | 0.9913 | 1.0579 |
| (0, 0.25, 0.5) | −0.5918 | −0.4807 | −0.3955 | 0.6851 | 0.9896 | 1.0735 |

BoltzTraP2 returned −0.3087 eV for the valence band's top and 0.5793 eV for the conduction band's bottom. Their difference is a gap of 0.888 eV, against 0.900 eV in the run that relaxed the cell, which had rVV10 and other settings. A semilocal gap is too narrow, and a hybrid functional widens it by mixing in exact exchange. In separate runs in our DFT code, the dielectric-dependent hybrid of r²SCAN made this state's gap 1.393 eV wider than r²SCAN did, so for transport the two sides were moved that much further apart. That matters only for carriers that heat excites across it, and leaves the masses as they are.

A series can swing between its points, so 40 further k-points beside the edges were calculated and kept out of the fit:

| k | V1 calculated | V1 fitted | C1 calculated | C1 fitted |
| --- | --- | --- | --- | --- |
| (−0.007, 0.007, −0.018) | −0.4179 | −0.4179 | 0.5796 | 0.5795 |
| (0.019, −0.039, −0.013) | −0.4170 | −0.4170 | 0.5834 | 0.5833 |
| (−0.047, −0.024, 0.048) | −0.4171 | −0.4171 | 0.5852 | 0.5851 |
| (0.038, −0.102, 0.088) | −0.4129 | −0.4129 | 0.5976 | 0.5970 |
| (−0.007, 0.007, 0.232) | −0.4176 | −0.4176 | 0.5924 | 0.5925 |
| (0.019, −0.039, 0.237) | −0.4171 | −0.4171 | 0.5912 | 0.5914 |
| (−0.047, −0.024, 0.298) | −0.4167 | −0.4166 | 0.6017 | 0.6018 |
| (0.038, −0.102, 0.338) | −0.4126 | −0.4127 | 0.6108 | 0.6104 |
| (−0.007, 0.007, 0.482) | −0.4174 | −0.4174 | 0.6053 | 0.6053 |
| (0.019, −0.039, 0.487) | −0.4166 | −0.4166 | 0.6078 | 0.6078 |
| (−0.047, −0.024, −0.452) | −0.4166 | −0.4166 | 0.6072 | 0.6073 |
| (0.038, −0.102, −0.412) | −0.4119 | −0.4121 | 0.6268 | 0.6259 |
| (0.159, 0.007, −0.018) | −0.4101 | −0.4102 | 0.6347 | 0.6346 |
| (0.185, −0.039, −0.013) | −0.4057 | −0.4056 | 0.6607 | 0.6605 |
| (0.12, −0.024, 0.048) | −0.4133 | −0.4133 | 0.6133 | 0.6131 |
| (0.205, −0.102, 0.088) | −0.3981 | −0.3974 | 0.6830 | 0.6818 |
| (0.159, 0.007, 0.232) | −0.4086 | −0.4087 | 0.6279 | 0.6280 |
| (0.185, −0.039, 0.237) | −0.4046 | −0.4043 | 0.6471 | 0.6463 |
| (0.12, −0.024, 0.298) | −0.4125 | −0.4126 | 0.6146 | 0.6142 |
| (0.205, −0.102, 0.338) | −0.3974 | −0.3968 | 0.6710 | 0.6695 |
| (0.326, −0.493, 0.482) | −0.3300 | −0.3300 | 0.8386 | 0.8373 |
| (0.352, 0.461, 0.487) | −0.3249 | −0.3248 | 0.8276 | 0.8307 |
| (0.286, 0.476, −0.452) | −0.3394 | −0.3396 | 0.8223 | 0.8257 |
| (0.371, 0.398, −0.412) | −0.3264 | −0.3262 | 0.8110 | 0.8149 |
| (0.493, 0.257, 0.482) | −0.3266 | −0.3267 | 0.8221 | 0.8224 |
| (−0.481, 0.211, 0.487) | −0.3332 | −0.3331 | 0.8190 | 0.8180 |
| (0.453, 0.226, −0.452) | −0.3336 | −0.3339 | 0.8046 | 0.8053 |
| (−0.462, 0.148, −0.412) | −0.3436 | −0.3432 | 0.8089 | 0.8077 |
| (0.493, −0.493, −0.018) | −0.3219 | −0.3219 | 0.8519 | 0.8519 |
| (−0.481, 0.461, −0.013) | −0.3225 | −0.3225 | 0.8522 | 0.8518 |
| (0.453, 0.476, 0.048) | −0.3231 | −0.3232 | 0.8471 | 0.8475 |
| (−0.462, 0.398, 0.088) | −0.3242 | −0.3240 | 0.8545 | 0.8525 |
| (0.493, −0.493, 0.232) | −0.3163 | −0.3164 | 0.8516 | 0.8516 |
| (−0.481, 0.461, 0.237) | −0.3163 | −0.3163 | 0.8530 | 0.8524 |
| (0.453, 0.476, 0.298) | −0.3148 | −0.3147 | 0.8481 | 0.8485 |
| (−0.462, 0.398, 0.338) | −0.3153 | −0.3152 | 0.8524 | 0.8514 |
| (0.493, −0.493, 0.482) | −0.3087 | −0.3087 | 0.8507 | 0.8507 |
| (−0.481, 0.461, 0.487) | −0.3095 | −0.3094 | 0.8508 | 0.8507 |
| (0.453, 0.476, −0.452) | −0.3110 | −0.3109 | 0.8465 | 0.8473 |
| (−0.462, 0.398, −0.412) | −0.3154 | −0.3152 | 0.8477 | 0.8474 |

Over all the bands, weighted by how near each level is to its edge, the root mean square miss is 0.6 meV. The series doesn't overshoot the calculated edges.

### Valleys and band edges

A valley is a minimum of a band's distance from the gap. Minima with a barrier of under 15 meV between them count as one valley, which is placed at a point of symmetry if it holds one, and its depth is that of its lowest point. These lie within 0.3 eV of their edge. Copies are those that symmetry makes, less any that are joined in that way, and more copies or bands hold more carriers at the same energy.

| Carriers | k | Depth (eV) | Copies | Bands |
| --- | --- | --- | --- | --- |
| holes | (0.5, 0.5, 0.5) | 0.000 | 1 | 1 |
| holes | (0.5, 0, 0) | 0.074 | 1 | 1 |
| holes | (0.5, 0, 0.5) | 0.168 | 1 | 1 |
| holes | (0.5, 0, 0.5) | 0.243 | 1 | 1 |
| electrons | (0, 0, 0) | 0.000 | 1 | 1 |
| electrons | (0, 0.5, 0) | 0.274 | 1 | 1 |

The highest valence band is 0.11 eV wide among the calculated points, and the lowest conduction band 0.27 eV.

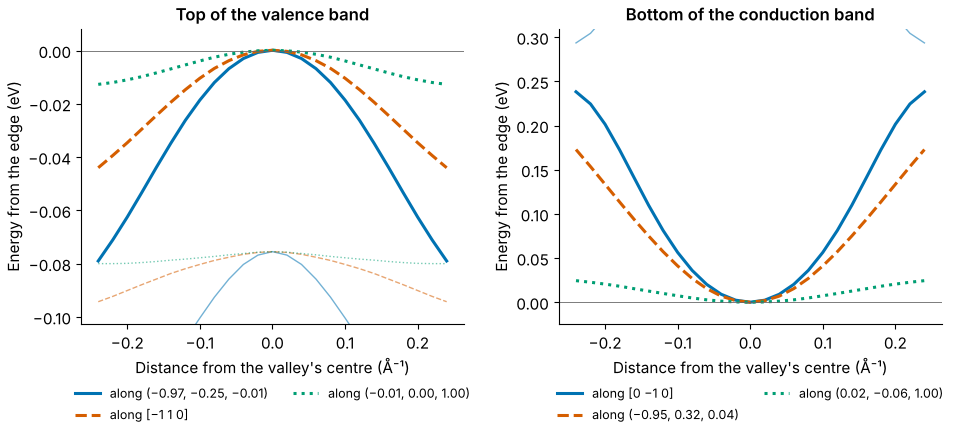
The interpolated bands of Rb3Sb5Br28 (S2) near each edge, in r²SCAN, along the three principal axes of that side's conductivity. Thick lines are the band at the edge, and thin ones any of the next three that come into view. The two panels have their own scales.

The band at the holes' edge, in eV from that edge, through k = (0.5, 0.5, 0.5):

| Distance (Å⁻¹) | Along (−0.97, −0.25, −0.01) | Along [−1 1 0] | Along (−0.01, 0.00, 1.00) |
| --- | --- | --- | --- |
| −0.24 | −0.0790 | −0.0440 | −0.0127 |
| −0.22 | −0.0711 | −0.0394 | −0.0120 |
| −0.20 | −0.0625 | −0.0346 | −0.0110 |
| −0.18 | −0.0533 | −0.0295 | −0.0098 |
| −0.16 | −0.0439 | −0.0244 | −0.0084 |
| −0.14 | −0.0348 | −0.0194 | −0.0069 |
| −0.12 | −0.0262 | −0.0147 | −0.0054 |
| −0.10 | −0.0186 | −0.0104 | −0.0039 |
| −0.08 | −0.0120 | −0.0067 | −0.0025 |
| −0.06 | −0.0068 | −0.0038 | −0.0014 |
| −0.04 | −0.0030 | −0.0016 | −0.0006 |
| −0.02 | −0.0007 | −0.0003 | −0.0001 |
| 0.00 | 0.0001 | 0.0001 | 0.0001 |
| 0.02 | −0.0007 | −0.0003 | −0.0001 |
| 0.04 | −0.0030 | −0.0016 | −0.0006 |
| 0.06 | −0.0068 | −0.0038 | −0.0014 |
| 0.08 | −0.0120 | −0.0067 | −0.0025 |
| 0.10 | −0.0186 | −0.0104 | −0.0039 |
| 0.12 | −0.0262 | −0.0147 | −0.0054 |
| 0.14 | −0.0348 | −0.0194 | −0.0069 |
| 0.16 | −0.0439 | −0.0244 | −0.0084 |
| 0.18 | −0.0533 | −0.0295 | −0.0098 |
| 0.20 | −0.0625 | −0.0346 | −0.0110 |
| 0.22 | −0.0711 | −0.0394 | −0.0120 |
| 0.24 | −0.0790 | −0.0440 | −0.0127 |

Its rise is its mean move away from the gap at ±0.04 Å⁻¹, and a parabola has m/mₑ = 3.81 eV Å² × k² over that rise. These masses are the fitted series' at this one point, and the next section's average over all the warm carriers.

| Along | Rise (meV) | Mass (mₑ) |
| --- | --- | --- |
| (−0.97, −0.25, −0.01) | 3.10 | 2.0 |
| [−1 1 0] | 1.70 | 3.6 |
| (−0.01, 0.00, 1.00) | 0.70 | 8.7 |

The band at the electrons' edge, in eV from that edge, through k = (0, 0, 0):

| Distance (Å⁻¹) | Along [0 −1 0] | Along (−0.95, 0.32, 0.04) | Along (0.02, −0.06, 1.00) |
| --- | --- | --- | --- |
| −0.24 | 0.2382 | 0.1728 | 0.0244 |
| −0.22 | 0.2244 | 0.1535 | 0.0226 |
| −0.20 | 0.2015 | 0.1335 | 0.0205 |
| −0.18 | 0.1725 | 0.1135 | 0.0181 |
| −0.16 | 0.1410 | 0.0938 | 0.0153 |
| −0.14 | 0.1098 | 0.0750 | 0.0126 |
| −0.12 | 0.0812 | 0.0572 | 0.0099 |
| −0.10 | 0.0564 | 0.0411 | 0.0073 |
| −0.08 | 0.0360 | 0.0269 | 0.0048 |
| −0.06 | 0.0202 | 0.0154 | 0.0027 |
| −0.04 | 0.0090 | 0.0069 | 0.0012 |
| −0.02 | 0.0023 | 0.0018 | 0.0003 |
| 0.00 | 0.0000 | 0.0000 | 0.0000 |
| 0.02 | 0.0023 | 0.0018 | 0.0003 |
| 0.04 | 0.0090 | 0.0069 | 0.0012 |
| 0.06 | 0.0202 | 0.0154 | 0.0027 |
| 0.08 | 0.0360 | 0.0269 | 0.0048 |
| 0.10 | 0.0564 | 0.0411 | 0.0073 |
| 0.12 | 0.0812 | 0.0572 | 0.0099 |
| 0.14 | 0.1098 | 0.0750 | 0.0126 |
| 0.16 | 0.1410 | 0.0938 | 0.0153 |
| 0.18 | 0.1725 | 0.1135 | 0.0181 |
| 0.20 | 0.2015 | 0.1335 | 0.0205 |
| 0.22 | 0.2244 | 0.1535 | 0.0226 |
| 0.24 | 0.2382 | 0.1728 | 0.0244 |

Its rises and masses are found in the same way.

| Along | Rise (meV) | Mass (mₑ) |
| --- | --- | --- |
| [0 −1 0] | 9.00 | 0.68 |
| (−0.95, 0.32, 0.04) | 6.90 | 0.88 |
| (0.02, −0.06, 1.00) | 1.20 | 5.1 |

### Effective masses

The mass that counts for conduction averages over every valley and band that the carriers occupy. With one time τ between collisions, σ = ne²τ/m, so the calculated σ/τ and n give the tensor 1/m without any knowledge of τ.

For holes at 300 K, BoltzTraP2 returned these densities and conductivities, with σ/τ in 10¹⁶ S/(m s):

| Fermi level into the band (eV) | Holes per cm³ | xx | xy | xz | yy | yz | zz |
| --- | --- | --- | --- | --- | --- | --- | --- |
| −0.260 | 1.27×10¹⁶ | 0.0092 | 0.0014 | 0.0001 | 0.0042 | 0.0000 | 0.0003 |
| −0.240 | 2.74×10¹⁶ | 0.0200 | 0.0031 | 0.0001 | 0.0091 | 0.0000 | 0.0006 |
| −0.220 | 5.95×10¹⁶ | 0.0434 | 0.0067 | 0.0003 | 0.0196 | 0.0000 | 0.0012 |
| −0.200 | 1.29×10¹⁷ | 0.0941 | 0.0146 | 0.0007 | 0.0425 | 0.0001 | 0.0027 |
| −0.180 | 2.79×10¹⁷ | 0.2040 | 0.0317 | 0.0015 | 0.0922 | 0.0002 | 0.0058 |
| −0.160 | 6.06×10¹⁷ | 0.4420 | 0.0686 | 0.0032 | 0.1997 | 0.0004 | 0.0126 |
| −0.140 | 1.31×10¹⁸ | 0.9570 | 0.1486 | 0.0070 | 0.4323 | 0.0009 | 0.0273 |
| −0.120 | 2.84×10¹⁸ | 2.0693 | 0.3211 | 0.0151 | 0.9343 | 0.0019 | 0.0589 |
| −0.100 | 6.13×10¹⁸ | 4.4621 | 0.6917 | 0.0324 | 2.0123 | 0.0041 | 0.1264 |
| −0.080 | 1.32×10¹⁹ | 9.5643 | 1.4793 | 0.0691 | 4.3031 | 0.0086 | 0.2682 |
| −0.060 | 2.81×10¹⁹ | 20.2462 | 3.1164 | 0.1447 | 9.0634 | 0.0177 | 0.5559 |
| −0.040 | 5.88×10¹⁹ | 41.7968 | 6.3698 | 0.2927 | 18.5184 | 0.0343 | 1.1000 |

Between those rows, the 1.0×10¹⁷ holes per cm³ of a net doping of 10¹⁷ have this σ/τ, in the same unit:

```
    0.073003     0.011338     0.000532
    0.011338     0.032990     0.000067
    0.000532     0.000067     0.002086
```

Dividing by ne²/mₑ = 0.2818, also in that unit, gives 1/m in 1/mₑ:

```
    0.25906     0.04024     0.00189
    0.04024     0.11707     0.00024
    0.00189     0.00024     0.00740
```

Its principal masses are 3.7 along (0.97, 0.25, 0.01), 9.4 along [−1 1 0] and over 30 along (−0.01, 0.00, 1.00). The conductivity mass of grains side by side is their harmonic mean, 7.82 mₑ. The Fermi level lies 0.207 eV from the edge, inside the gap, where one parabolic band of free electrons would hold 8.50×10¹⁵ per cm³. The density-of-states mass is therefore (1.00×10¹⁷/8.50×10¹⁵)^(2/3) = 5.17 mₑ.

With four different tenths of the k-points left out of the fit, though never the two at the edges, the conductivity mass is 7.855, 7.857, 7.804 and 7.828. Its largest change, 0.035 mₑ, is taken as the error from the sampling.

For electrons at 300 K, BoltzTraP2 returned these densities and conductivities, with σ/τ in 10¹⁶ S/(m s):

| Fermi level into the band (eV) | Electrons per cm³ | xx | xy | xz | yy | yz | zz |
| --- | --- | --- | --- | --- | --- | --- | --- |
| −0.221 | 1.15×10¹⁶ | 0.0272 | 0.0045 | −0.0003 | 0.0387 | 0.0020 | 0.0019 |
| −0.201 | 2.49×10¹⁶ | 0.0590 | 0.0097 | −0.0006 | 0.0839 | 0.0043 | 0.0042 |
| −0.181 | 5.40×10¹⁶ | 0.1279 | 0.0209 | −0.0013 | 0.1819 | 0.0094 | 0.0090 |
| −0.161 | 1.17×10¹⁷ | 0.2771 | 0.0453 | −0.0027 | 0.3941 | 0.0203 | 0.0196 |
| −0.141 | 2.54×10¹⁷ | 0.6001 | 0.0982 | −0.0059 | 0.8536 | 0.0439 | 0.0424 |
| −0.121 | 5.49×10¹⁷ | 1.2983 | 0.2126 | −0.0127 | 1.8470 | 0.0949 | 0.0916 |
| −0.101 | 1.19×10¹⁸ | 2.8026 | 0.4593 | −0.0274 | 3.9880 | 0.2042 | 0.1974 |
| −0.081 | 2.55×10¹⁸ | 6.0215 | 0.9887 | −0.0587 | 8.5726 | 0.4359 | 0.4220 |
| −0.061 | 5.43×10¹⁸ | 12.8104 | 2.1119 | −0.1243 | 18.2570 | 0.9148 | 0.8890 |
| −0.041 | 1.14×10¹⁹ | 26.7187 | 4.4402 | −0.2563 | 38.1608 | 1.8557 | 1.8169 |
| −0.021 | 2.31×10¹⁹ | 53.6977 | 9.0611 | −0.5032 | 77.0207 | 3.5336 | 3.5140 |
| −0.001 | 4.42×10¹⁹ | 101.4790 | 17.5803 | −0.9105 | 146.6960 | 6.0717 | 6.2234 |
| +0.019 | 7.85×10¹⁹ | 175.9290 | 31.7123 | −1.4662 | 257.6410 | 9.0907 | 9.8329 |

Between those rows, the 1.0×10¹⁷ electrons per cm³ of a net doping of 10¹⁷ have this σ/τ, in the same unit:

```
    0.2366     0.0387    -0.0023
    0.0387     0.3366     0.0173
   -0.0023     0.0173     0.0167
```

Dividing by ne²/mₑ = 0.2818, also in that unit, gives 1/m in 1/mₑ:

```
    0.840     0.137    -0.008
    0.137     1.194     0.061
   -0.008     0.061     0.059
```

Its principal masses are 0.80 along [0 1 0], 1.3 along (0.95, −0.32, −0.04) and 18 along (0.02, −0.06, 1.00). The conductivity mass of grains side by side is their harmonic mean, 1.43 mₑ. The Fermi level lies 0.165 eV from the edge, inside the gap, where one parabolic band of free electrons would hold 4.23×10¹⁶ per cm³. The density-of-states mass is therefore (1.00×10¹⁷/4.23×10¹⁶)^(2/3) = 1.78 mₑ.

With four different tenths of the k-points left out of the fit, though never the two at the edges, the conductivity mass is 1.421, 1.442, 1.426 and 1.429. Its largest change, 0.012 mₑ, is taken as the error from the sampling. BoltzTraP2's four fits and sums, for both carriers, took 11 s on 4 CPUs (AMD EPYC).

Hotter carriers reach further from the edge, where a band is no longer a parabola and other valleys begin:

| Carriers | T (K) | Lightest | Middle | Heaviest | Conductivity mass | Density-of-states mass |
| --- | --- | --- | --- | --- | --- | --- |
| holes | 300 | 3.71 | 9.39 | over 30 | 7.82 | 5.17 |
| holes | 600 | 5.73 | 19.0 | over 30 | 12.9 | 4.90 |
| holes | 900 | 7.76 | over 30 | over 30 | 18.1 | 4.57 |
| electrons | 300 | 0.804 | 1.26 | 17.9 | 1.43 | 1.78 |
| electrons | 600 | 0.963 | 1.67 | over 30 | 1.80 | 1.73 |
| electrons | 900 | 1.28 | 2.36 | over 30 | 2.44 | 1.71 |

### The undoped crystal

A band holds carriers as N = 2(m kT/2πħ²)^(3/2) levels at its edge would, with m the density-of-states mass above. Heat then excites nᵢ = √(N_c N_v) exp(−E_g/2kT) of each kind. The gap is 0.888 + 1.393 = 2.281 eV, with the correction from the dielectric-dependent hybrid of r²SCAN, and is kept at its value for atoms at rest. Hybrids differ in how much exact exchange they mix in, and so in the gap. In the calculation of this polymorph's optics, HSE06 widens it by 1.575 − 0.901 = 0.674 eV. That would multiply nᵢ at 300 K by exp((1.393 − 0.674) eV/2kT), which is about 1.1×10⁶, and shows how uncertain nᵢ is.

| T (K) | N_c (per cm³) | N_v (per cm³) | E_g/2kT | nᵢ (per cm³) | Fermi level above the valence top (eV) |
| --- | --- | --- | --- | --- | --- |
| 300 | 5.93×10¹⁹ | 2.95×10²⁰ | 44.12 | 9.17 | 1.161 |
| 600 | 1.61×10²⁰ | 7.69×10²⁰ | 22.06 | 9.26×10¹⁰ | 1.181 |
| 900 | 2.93×10²⁰ | 1.27×10²¹ | 14.71 | 2.51×10¹⁴ | 1.198 |

### The Hall effect

With one kind of carrier alone, a Hall measurement gives n/r in place of the carriers' density n. With one time between collisions, the factor r is 1 for a single parabolic band, and departs from it where bands are warped or where light and heavy carriers conduct together. The sums were taken on a mesh of 63×45×45. For each carrier, S is the sum of v²(−∂f/∂E) along an axis, in 1/mₑ, and A is that of the slopes times the band's curvature in the plane of two axes, in 1/mₑ². For a field along axis 3, r₃ = A₁₂/(S₁S₂), and likewise for the others. None is given where the carriers would have to move along an axis with a mass over 3, since they would hop. A time that changes with energy would raise r. The fit and these sums took 10 s on 16 CPUs (Intel Xeon @ 2.80GHz).

For electrons, axes 1, 2 and 3 lie along [0 −1 0], (−0.95, 0.32, 0.04) and (0.02, −0.06, 1.00).

| T (K) | Per cm³ | S₁ | S₂ | S₃ | A₂₃ | A₁₃ | A₁₂ | r₃ |
| --- | --- | --- | --- | --- | --- | --- | --- | --- |
| 300 | 10¹⁷ | 1.244 | 0.7938 | 0.05572 | 0.04787 | 0.05051 | 0.9993 | 1.01 |
| 300 | 10¹⁹ | 1.240 | 0.7873 | 0.05368 | 0.04559 | 0.04762 | 0.9878 | 1.01 |
| 300 | 10²⁰ | 1.209 | 0.7354 | 0.04076 | 0.03109 | 0.03003 | 0.9006 | 1.01 |
| 600 | 10¹⁷ | 1.038 | 0.5980 | 0.03329 | 0.02244 | 0.02338 | 0.7057 | 1.14 |
| 600 | 10¹⁹ | 1.033 | 0.5936 | 0.03279 | 0.02187 | 0.02278 | 0.6991 | 1.14 |
| 600 | 10²⁰ | 0.9882 | 0.5531 | 0.02890 | 0.01745 | 0.01828 | 0.6393 | 1.17 |
| 900 | 10¹⁷ | 0.7819 | 0.4244 | 0.02288 | 0.01236 | 0.01376 | 0.4746 | 1.43 |
| 900 | 10¹⁹ | 0.7772 | 0.4210 | 0.02265 | 0.01212 | 0.01353 | 0.4700 | 1.44 |
| 900 | 10²⁰ | 0.7344 | 0.3907 | 0.02073 | 0.01018 | 0.01167 | 0.4290 | 1.49 |

### Limits

A mass's error bar is its largest change when a tenth of the k-points is left out of the fit. That covers the sampling alone, and not the functional or the model. Along (0.02, −0.06, 1.00) the electrons' mass is over 3, so their motion that way would be by hopping, and band transport's values along it aren't to be believed. Spin–orbit coupling is left out of S2, though heavy elements make up much of a band edge in the run that relaxed the cell, so that side's mass is uncertain. No Boltzmann mobility is given for holes. The holes' conductivity mass is over 3 electron masses, so they would go only about an atomic spacing between collisions, and band transport doesn't describe them. No Boltzmann mobility is given for electrons. It would need the static permittivity and the elastic constants of this cell from DFT. Whether the crystal can be doped is a question for its defects.

## Thermoelectric transport in Rb3Sb5Br28 (S2)

The bands are VASP's, in r²SCAN, with a Hubbard U where the polymorph has one.

The values are those of state S2, which stands for the polymorph. The bands, and any rates of scattering, are those of the calculation of the carriers.

### From the bands alone

The Seebeck coefficient S is the mean entropy that a carrier takes with it, over its charge. It depends on how the time between collisions changes with energy, and not on its size, so with few carriers, all of one kind, the bands nearly settle it. Rigid bands are filled to each doping. Two simple models show how much it hangs on the scattering: one time for all carriers, and a rate in proportion to the density of states, as sound waves give. σ/τ is the conductivity for each second of that one time. A mean S is tr(σS)/tr σ, in which each direction counts by its conductivity, so off-diagonal terms can put it outside the three entries shown. The second model's rate can turn the sign of S, which is that model's doing and no prediction. Where heat excites about as many carriers as the doping gives, electrons and holes cancel in S, which then hangs on the gap and on the ratio of their times.

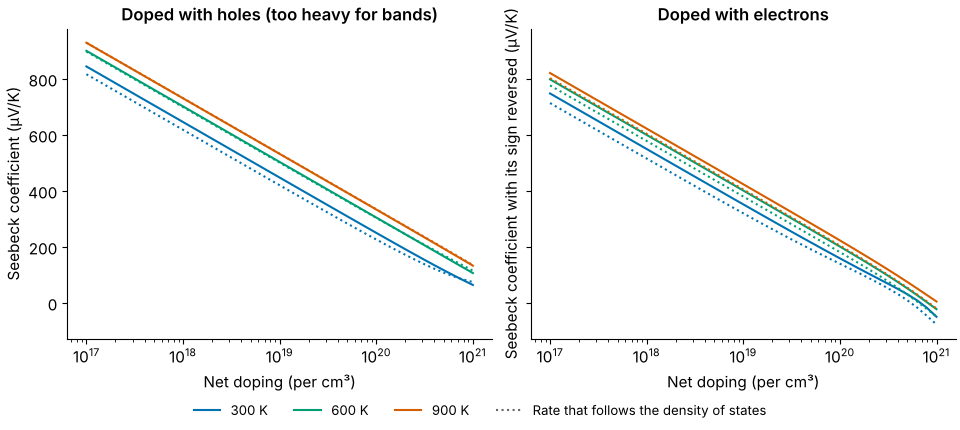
The Seebeck coefficient of Rb3Sb5Br28 (S2) from its bands alone, for grains side by side. Solid lines give every carrier the same time between collisions, and dotted ones a rate of scattering in proportion to the density of states. Where the carriers are too heavy for bands, the values are only formal.

With holes, which are too heavy for band transport, so that these are formal values, BoltzTraP2's sums give the following, with S in μV/K:

| T (K) | Net doping per cm³ | Fermi level into the band (eV) | S xx | S yy | S zz | Mean S | Mean S in the second model | σ/τ (S/(m s)) |
| --- | --- | --- | --- | --- | --- | --- | --- | --- |
| 300 | 10¹⁷ | −0.207 | +857 | +824 | +796 | +845 | +817 | 3.60×10¹⁴ |
| 300 | 3×10¹⁷ | −0.178 | +763 | +729 | +701 | +750 | +722 | 1.08×10¹⁵ |
| 300 | 10¹⁸ | −0.147 | +659 | +625 | +597 | +646 | +618 | 3.60×10¹⁵ |
| 300 | 3×10¹⁸ | −0.119 | +564 | +531 | +503 | +552 | +524 | 1.08×10¹⁶ |
| 300 | 10¹⁹ | −0.087 | +461 | +427 | +400 | +448 | +420 | 3.58×10¹⁶ |
| 300 | 3×10¹⁹ | −0.058 | +366 | +332 | +306 | +353 | +327 | 1.06×10¹⁷ |
| 300 | 10²⁰ | −0.025 | +263 | +228 | +209 | +250 | +227 | 3.40×10¹⁷ |
| 300 | 3×10²⁰ | +0.009 | +172 | +131 | +136 | +158 | +142 | 9.13×10¹⁷ |
| 300 | 10²¹ | +0.062 | +82 | +12 | +148 | +64 | +75 | 2.15×10¹⁸ |
| 600 | 10¹⁷ | −0.463 | +913 | +862 | +962 | +900 | +898 | 2.18×10¹⁴ |
| 600 | 3×10¹⁷ | −0.406 | +819 | +767 | +868 | +806 | +803 | 6.53×10¹⁴ |
| 600 | 10¹⁸ | −0.344 | +715 | +664 | +764 | +702 | +699 | 2.18×10¹⁵ |
| 600 | 3×10¹⁸ | −0.287 | +620 | +569 | +670 | +607 | +605 | 6.52×10¹⁵ |
| 600 | 10¹⁹ | −0.224 | +516 | +465 | +566 | +504 | +501 | 2.17×10¹⁶ |
| 600 | 3×10¹⁹ | −0.167 | +422 | +370 | +473 | +409 | +407 | 6.47×10¹⁶ |
| 600 | 10²⁰ | −0.103 | +318 | +265 | +374 | +305 | +304 | 2.11×10¹⁷ |
| 600 | 3×10²⁰ | −0.041 | +223 | +166 | +290 | +210 | +212 | 5.93×10¹⁷ |
| 600 | 10²¹ | +0.041 | +119 | +48 | +211 | +107 | +115 | 1.59×10¹⁸ |
| 900 | 10¹⁷ | −0.733 | +937 | +890 | +1024 | +929 | +929 | 1.55×10¹⁴ |
| 900 | 3×10¹⁷ | −0.648 | +843 | +796 | +929 | +835 | +835 | 4.66×10¹⁴ |
| 900 | 10¹⁸ | −0.555 | +739 | +692 | +826 | +731 | +731 | 1.55×10¹⁵ |
| 900 | 3×10¹⁸ | −0.469 | +644 | +597 | +731 | +636 | +637 | 4.66×10¹⁵ |
| 900 | 10¹⁹ | −0.376 | +540 | +494 | +627 | +532 | +533 | 1.55×10¹⁶ |
| 900 | 3×10¹⁹ | −0.290 | +446 | +399 | +533 | +438 | +438 | 4.63×10¹⁶ |
| 900 | 10²⁰ | −0.195 | +342 | +294 | +430 | +334 | +335 | 1.52×10¹⁷ |
| 900 | 3×10²⁰ | −0.105 | +246 | +197 | +338 | +239 | +240 | 4.34×10¹⁷ |
| 900 | 10²¹ | +0.007 | +139 | +88 | +239 | +133 | +136 | 1.23×10¹⁸ |

With four different tenths of the k-points left out of the fit, the mean S at 300 K and 10¹⁹ holes per cm³ is +448.0, +447.2, +447.0 and +447.8.

With electrons, BoltzTraP2's sums give the following, with S in μV/K:

| T (K) | Net doping per cm³ | Fermi level into the band (eV) | S xx | S yy | S zz | Mean S | Mean S in the second model | σ/τ (S/(m s)) |
| --- | --- | --- | --- | --- | --- | --- | --- | --- |
| 300 | 10¹⁷ | −0.165 | −744 | −758 | −696 | −748 | −714 | 1.97×10¹⁵ |
| 300 | 3×10¹⁷ | −0.137 | −649 | −663 | −601 | −654 | −619 | 5.90×10¹⁵ |
| 300 | 10¹⁸ | −0.105 | −545 | −560 | −498 | −550 | −516 | 1.97×10¹⁶ |
| 300 | 3×10¹⁸ | −0.077 | −451 | −465 | −403 | −455 | −422 | 5.89×10¹⁶ |
| 300 | 10¹⁹ | −0.045 | −348 | −362 | −301 | −352 | −320 | 1.95×10¹⁷ |
| 300 | 3×10¹⁹ | −0.013 | −254 | −268 | −209 | −259 | −231 | 5.80×10¹⁷ |
| 300 | 10²⁰ | +0.029 | −154 | −167 | −117 | −159 | −140 | 1.86×10¹⁸ |
| 300 | 3×10²⁰ | +0.089 | −66 | −77 | −53 | −73 | −57 | 5.06×10¹⁸ |
| 300 | 10²¹ | +0.214 | +56 | +49 | +21 | +49 | +77 | 6.67×10¹⁸ |
| 600 | 10¹⁷ | −0.382 | −792 | −805 | −770 | −799 | −777 | 1.57×10¹⁵ |
| 600 | 3×10¹⁷ | −0.325 | −697 | −710 | −676 | −704 | −682 | 4.70×10¹⁵ |
| 600 | 10¹⁸ | −0.263 | −594 | −606 | −572 | −600 | −578 | 1.57×10¹⁶ |
| 600 | 3×10¹⁸ | −0.206 | −499 | −511 | −477 | −505 | −484 | 4.70×10¹⁶ |
| 600 | 10¹⁹ | −0.143 | −395 | −407 | −374 | −402 | −380 | 1.56×10¹⁷ |
| 600 | 3×10¹⁹ | −0.083 | −300 | −312 | −280 | −307 | −286 | 4.62×10¹⁷ |
| 600 | 10²⁰ | −0.013 | −195 | −207 | −180 | −201 | −182 | 1.47×10¹⁸ |
| 600 | 3×10²⁰ | +0.068 | −95 | −106 | −93 | −102 | −82 | 3.82×10¹⁸ |
| 600 | 10²¹ | +0.203 | +37 | +16 | −3 | +22 | +48 | 5.70×10¹⁸ |
| 900 | 10¹⁷ | −0.619 | −814 | −826 | −810 | −821 | −803 | 1.15×10¹⁵ |
| 900 | 3×10¹⁷ | −0.534 | −719 | −731 | −715 | −726 | −708 | 3.46×10¹⁵ |
| 900 | 10¹⁸ | −0.440 | −616 | −627 | −612 | −623 | −604 | 1.15×10¹⁶ |
| 900 | 3×10¹⁸ | −0.355 | −521 | −533 | −517 | −528 | −510 | 3.46×10¹⁶ |
| 900 | 10¹⁹ | −0.261 | −417 | −429 | −413 | −424 | −406 | 1.15×10¹⁷ |
| 900 | 3×10¹⁹ | −0.174 | −322 | −333 | −319 | −329 | −311 | 3.39×10¹⁷ |
| 900 | 10²⁰ | −0.074 | −216 | −228 | −216 | −223 | −205 | 1.08×10¹⁸ |
| 900 | 3×10²⁰ | +0.030 | −116 | −128 | −124 | −124 | −105 | 2.76×10¹⁸ |
| 900 | 10²¹ | +0.184 | +9 | −11 | −30 | −5 | +20 | 4.77×10¹⁸ |

With four different tenths of the k-points left out of the fit, the mean S at 300 K and 10¹⁹ electrons per cm³ is −352.3, −353.2, −352.8 and −352.6.

### Limits

The error bar on a Seebeck coefficient from the bands alone is its largest change when a tenth of the k-points is left out of the fit. That covers the sampling alone, and not the functional or the model. Along (0.02, −0.06, 1.00) the electrons' mass is over 3, so their motion that way would be by hopping, and band transport's values along it aren't to be believed. Spin–orbit coupling is left out of S2, though heavy elements make up much of a band edge in the run that relaxed the cell, so that side's mass is uncertain. No power factor is given for holes. The holes' conductivity mass is over 3 electron masses, so they would go only about an atomic spacing between collisions, and band transport doesn't describe them. No power factor is given for electrons. It would need the static permittivity and the elastic constants of this cell from DFT. The holes are so heavy that they may hop, and the Seebeck coefficient of a band then doesn't apply. The bands are taken as rigid, and as they are at 0 K. Whether the crystal can be doped so far, or survives these temperatures, isn't decided here.
